# Simulated properties of TbPrHf2F14, polymorph S48

The nominal charges in TbPrHf2F14 are Tb +3, Pr +3, Hf +4 and F -1. A structure search gave the polymorphs and their orderings their names. “The learned potential” is the interatomic potential of that search. Our DFT code, like VASP, is a plane-wave DFT code. r²SCAN+EpsX is a hybrid whose share of exact exchange is set by the crystal's calculated ε∞. These logs supplement a report on the compound, whose other calculations supply the inputs that aren't derived here.

S48, an ordered state, as relaxed in r²SCAN+rVV10 with no U, in fractional coordinates:
P1; a 4.702, b 10.095, c 10.279, α 77.4, β 78.2, γ 79.0
Tb 0.123 0.854 0.760
Tb 0.974 0.276 0.766
Pr 0.939 0.776 0.274
Pr 0.169 0.360 0.255
Hf 0.433 0.562 0.522
Hf 0.653 0.076 0.523
Hf 0.451 0.057 0.002
Hf 0.621 0.574 0.007
F 0.197 0.913 0.093
F 0.623 0.963 0.171
F 0.408 0.691 0.651
F 0.762 0.915 0.922
F 0.004 0.657 0.501
F 0.339 0.212 0.608
F 0.445 0.747 0.378
F 0.288 0.978 0.554
F 0.733 0.889 0.656
F 0.894 0.957 0.393
F 0.190 0.462 0.685
F 0.897 0.226 0.436
F 0.277 0.020 0.837
F 0.477 0.168 0.354
F 0.727 0.415 0.614
F 0.830 0.107 0.688
F 0.226 0.183 0.128
F 0.794 0.534 0.361
F 0.386 0.240 0.864
F 0.800 0.678 0.106
F 0.825 0.148 0.971
F 0.258 0.476 0.024
F 0.708 0.403 0.161
F 0.777 0.426 0.898
F 0.309 0.604 0.191
F 0.892 0.668 0.848
F 0.323 0.430 0.429
F 0.346 0.732 0.927
Tb has 7 F at 2.21–2.30 Å; Pr has 9 F at 2.33–2.74 Å; Hf has 7 F at 1.99–2.18 Å.
By those neighbours, no two Tb share an anion; the Pr polyhedra share corners and edges with one another and form chains; no two Hf share an anion. All the bonds between cations and anions together form a three-dimensional network.

A calculation below may use another cell or other axes, or relax the structure again.

## Magnetism of TbPrHf2F14, polymorph S48

These runs look for the magnetic ground state. They fix a Hubbard U, try several fillings of the open shells, and go on to compare spin orders where there are any to compare.

Starting structure, polymorph S48, as r²SCAN+rVV10 relaxed it
atoms  volume (Å³ an atom)
36     12.790

Our DFT code, linear response in r²SCAN+U, polymorph S48, in a first state, with U in = Pr 4.0 eV, Tb 4.0 eV, cell repeated 2×1×1
Crystal: 72 atoms, lattice volume = 920.893 Å³
The response gave no U.

Mean energy of the shell's filled levels (eV), polymorph S48, and the U at which r²SCAN+U meets HSE06: U in + (HSE06 − at U in) / (at U in + 1 − at U in)
element  measured from                      HSE06  at U in  at U in + 1  U (eV)
Pr       the mean of the filled F p levels  3.615  2.274    1.755        1.41
Tb       the mean of the filled F p levels  0.016  -0.71    -1.257       2.67

Our DFT code, linear response in r²SCAN+U, polymorph S48, in the lowest state of the search below, with U in = Pr 1.41 eV, Tb 2.67 eV, cell repeated 2×1×1
Crystal: 72 atoms, lattice volume = 920.893 Å³
The response gave no U.

U by element, polymorph S48. The U used comes from the state before the last search, as the mean over that element's sites, and the last column is how far it moves when recalculated in that search's lowest state
element  U used (eV)  from              change (eV)
Pr       1.41         matched to HSE06  no usable value
Tb       2.67         matched to HSE06  no usable value

Occupation-matrix control in r²SCAN+U, polymorph S48, Pr with 2 electrons: 37 of 37 starts converged (its two orbital bases give 37 distinct high-spin fillings), and the lowest 10 are listed.

start                         above lowest (eV an ion)  gap (eV)  moments (μB)
↑ z3 y(3x2-y2), ↓ none        0.0000                    2.35      Pr +1.91,+1.91 Tb +5.90,+5.90
↑ x3 xyz, ↓ none              0.0000                    2.35      Pr +1.91,+1.91 Tb +5.90,+5.90
↑ z3 x(x2-3y2), ↓ none        0.0000                    2.35      Pr +1.91,+1.91 Tb +5.90,+5.90
↑ xyz x(x2-3y2), ↓ none       0.0000                    2.35      Pr +1.91,+1.91 Tb +5.90,+5.90
↑ yz2 z(x2-y2), ↓ none        0.0000                    2.35      Pr +1.91,+1.91 Tb +5.90,+5.90
↑ z(x2-y2) y(3x2-y2), ↓ none  0.0002                    2.35      Pr +1.91,+1.91 Tb +5.90,+5.90
↑ xyz y(3x2-y2), ↓ none       0.0013                    2.34      Pr +1.91,+1.91 Tb +5.90,+5.90
↑ z3 z(x2-y2), ↓ none         0.0013                    2.34      Pr +1.91,+1.91 Tb +5.90,+5.90
↑ y(z2-x2) z(x2-y2), ↓ none   0.0013                    2.34      Pr +1.91,+1.91 Tb +5.90,+5.90
↑ x(y2-z2) xyz, ↓ none        0.0013                    2.34      Pr +1.91,+1.91 Tb +5.90,+5.90

Occupation-matrix control in r²SCAN+U, polymorph S48, Tb with 8 electrons: 11 of 11 starts converged (its two orbital bases give 11 distinct high-spin fillings), and the lowest 10 are listed.

start                                                       above lowest (eV an ion)  gap (eV)  moments (μB)
↑ x3 y3 z3 x(y2-z2) y(z2-x2) z(x2-y2) xyz, ↓ z3             0.0000                    2.35      Pr +1.91,-1.91 Tb +5.90,+5.90
↑ z3 xz2 yz2 z(x2-y2) xyz x(x2-3y2) y(3x2-y2), ↓ x(x2-3y2)  0.0013                    2.34      Pr +1.91,-1.91 Tb +5.90,-5.90
↑ x3 y3 z3 x(y2-z2) y(z2-x2) z(x2-y2) xyz, ↓ x3             0.0016                    2.34      Pr -1.91,-1.91 Tb +5.90,+5.90
↑ x3 y3 z3 x(y2-z2) y(z2-x2) z(x2-y2) xyz, ↓ y(z2-x2)       0.0032                    2.36      Pr +1.91,+1.91 Tb +5.90,+5.90
↑ z3 xz2 yz2 z(x2-y2) xyz x(x2-3y2) y(3x2-y2), ↓ y(3x2-y2)  0.0035                    2.36      Pr +1.91,+1.91 Tb +5.90,+5.90
↑ x3 y3 z3 x(y2-z2) y(z2-x2) z(x2-y2) xyz, ↓ z(x2-y2)       0.0043                    2.36      Pr +1.91,+1.91 Tb +5.90,+5.90
↑ x3 y3 z3 x(y2-z2) y(z2-x2) z(x2-y2) xyz, ↓ y3             0.0080                    2.33      Pr +1.91,+1.91 Tb +5.90,+5.90
↑ z3 xz2 yz2 z(x2-y2) xyz x(x2-3y2) y(3x2-y2), ↓ xz2        0.0441                    2.31      Pr +1.91,+1.91 Tb +5.90,+5.90
↑ x3 y3 z3 x(y2-z2) y(z2-x2) z(x2-y2) xyz, ↓ x(y2-z2)       0.0452                    2.31      Pr +1.91,+1.91 Tb +5.90,+5.90
↑ x3 y3 z3 x(y2-z2) y(z2-x2) z(x2-y2) xyz, ↓ xyz            0.1083                    2.23      Pr +1.91,+1.91 Tb +5.90,+5.90

U-ramping in r²SCAN+U, polymorph S48
share of U  E (eV)         gap (eV)
0           -119486.60926  0.383
0.1         -119486.5436   0.576
0.2         -119486.47557  0.775
0.4         -119486.34061  1.17
0.6         -119486.20966  1.56
0.8         -119486.08247  1.961
1           -119485.95915  2.342

The routes to the ground state at that U, polymorph S48. Each is named for its start, which the run is free to leave. The fillings tried have the nominal charge's count of electrons, or one within an electron of it. Where none of them beat the state that the search began with, an element's lowest filling is that state's
route                          E (eV)         gap (eV)  moments (μB)
lowest of all                  -119485.96164  2.354     Pr +1.91,-1.91 Tb +5.90,+5.90
each element's lowest filling  -119485.96147  2.34      Pr +1.91,+1.91 Tb +5.90,+5.90
Our code's search              -119485.95216  2.356     Pr +1.91,-1.91 Tb +5.90,+5.90
U-ramping                      -119485.95915  2.342     Pr -1.91,-1.91 Tb +5.90,+5.90

Unlike fillings after relaxation of the cell and atoms in r²SCAN+U+D4, polymorph S48. The spin orders are calculated on filling 1
state      atoms  volume (Å³ an atom)  space group  E (eV)         gap (eV)  moments (μB)
filling 1  36     13.261               P1           -119487.73784  2.383     Pr -1.91,+1.91 Tb +5.90,+5.90
filling 2  36     13.278               P1           -119487.73582  2.388     Pr -1.91,+1.91 Tb +5.90,+5.90
filling 3  36     13.253               P1           -119487.73777  2.382     Pr -1.91,-1.91 Tb -5.91,+5.90

The same in HSE06+D4, polymorph S48
state      E (eV)         gap (eV)  moments (μB)
filling 1  -119350.28843  4.969     Pr -1.91,+1.91 Tb +5.90,+5.90
filling 3  -119350.29397  4.962     Pr -1.91,-1.91 Tb -5.90,+5.90

The primitive cell to which the supercells and wavevectors below refer, and its spins, polymorph S48
a =   4.8715  -0.0104  -0.0043  (Å; length 4.871)
b =   2.0248   9.8847  -0.0117  (Å; length 10.090)
c =   2.1892   1.8354   9.9058  (Å; length 10.310)
element  fractional position   moment (μB)
Pr       0.9351 0.7807 0.2700  -1.91
Pr       0.1664 0.3570 0.2587  +1.91
Tb       0.1179 0.8488 0.7624  +5.91
Tb       0.9737 0.2806 0.7613  +5.90

Collinear spin orders in r²SCAN+U, polymorph S48, with the occupation matrices held (which in tests changed such energies by up to about a third): the lowest 14 of 33, each against parallel spins in its own supercell (rows of the matrix on the primitive cell)
supercell    spins     above parallel (meV a primitive cell)  gap (eV)
100/020/001  ududdudu  -0.014                                 2.38
100/011/002  uduududd  -0.013                                 2.38
100/010/001  uddu      -0.012                                 2.38
100/011/002  udduduud  -0.010                                 2.38
100/010/001  udud      -0.008                                 2.38
100/011/002  udddduuu  -0.006                                 2.38
100/010/001  uddd      -0.005                                 2.38
100/010/001  uduu      -0.005                                 2.38
100/010/001  uuud      -0.001                                 2.38
100/011/002  uududdud  -0.000                                 2.38
101/010/002  uduuuddd  0.004                                  2.38
100/011/002  uudddduu  0.004                                  2.38
100/010/001  uudd      0.006                                  2.38
100/011/002  uuuddddu  0.006                                  2.38

The order that is called the lowest from here on, polymorph S48
uddu in 100/010/001
It lies 0.002 meV a primitive cell above ududdudu in 100/020/001, and is taken because a near-tie goes to the earlier supercell in a fixed list, and to parallel spins.

Heisenberg fit, E = −Σ J s·s′ over pairs of unit spins within 7.0 Å, polymorph S48: 33 orders, rms energy 0.039 meV, rms miss of an order that is left out 0.002 meV
pair   distance (Å)  pairs a cell  J (meV)  error (meV)
Pr–Pr  4.22–4.22     1             -0.006   0.000
Pr–Pr  4.87–4.87     2             0.011    0.000
Pr–Pr  6.11–6.11     1             0.000    0.000
Pr–Pr  6.25–6.25     2             0.001    0.000
Pr–Pr  6.63–6.63     1             -0.000   0.000
Pr–Tb  4.98–5.04     2             0.001    0.000
Pr–Tb  5.54–5.64     2             0.000    0.000
Pr–Tb  5.83–5.86     2             -0.000   0.000
Pr–Tb  6.32–6.34     2             0.000    0.000
Pr–Tb  6.44–6.46     2             0.002    0.000
Pr–Tb  6.95–6.97     3             -0.001   0.000
Tb–Tb  4.27–4.27     1             -0.000   0.000
Tb–Tb  4.87–4.87     2             0.003    0.000
Tb–Tb  5.91–5.91     1             -0.002   0.000
Tb–Tb  6.36–6.38     2             0.000    0.000
Tb–Tb  6.60–6.60     1             -0.001   0.000

Our DFT code, HSE06, polymorph S48, the lowest order, run in supercell 100/010/001
Crystal: 36 atoms, lattice volume = 477.386 Å³
Magnetization: 4.0000 μB (184.0000 up, 180.0000 down)
Absolute magnetization: 16.1296 μB (∫|ρ↑−ρ↓|, with the PAW one-centre terms)
E sigma→0 (E₀):  -119346.703279 eV

Our DFT code, HSE06, polymorph S48, a rival (uuuu in 100/010/001), run in supercell 100/010/001
Crystal: 36 atoms, lattice volume = 477.386 Å³
Magnetization: 16.0000 μB (190.0000 up, 174.0000 down)
Absolute magnetization: 16.1296 μB (∫|ρ↑−ρ↓|, with the PAW one-centre terms)
E sigma→0 (E₀):  -119346.703275 eV

That rival above the lowest order, polymorph S48. It is the closest among the orders that fit one supercell with the lowest, kept their moments before the hybrid and differ from it in the fitted pairs' alignments. The hybrid's difference is rounded to a hundredth of a meV
functional  meV a primitive cell
r²SCAN+U    0.012
HSE06       0.000
other orders that lie below that rival in r²SCAN+U and weren't run in HSE06: 9, the nearest within 0.001 meV of the lowest
in the hybrid's run of the lowest order, some moments turned over or changed size, so its difference can't be relied on to rank these two orders

No Monte Carlo for polymorph S48, as the fit doesn't determine the couplings: the orders' rms energy is under a tenth of a meV
range of the orders' energies, a spin, over k_B (K): 0.224

The lowest order after its own relaxation in r²SCAN+U+D4, polymorph S48
state         atoms  volume (Å³ an atom)  space group  E (eV)         gap (eV)  moments (μB)
lowest order  36     13.261               P1           -119487.73783  2.382     Pr +1.91,-1.91 Tb -5.90,+5.90



Our DFT code, the run with spin–orbit coupling, polymorph S48. Fully relativistic potentials give this energy a zero of its own.
r²SCAN+U gives a shell that isn't half full too little orbital moment, in an f shell by several times, so its orbital and total moments here are unreliable
Magnetization: |M| = 0.0027 μB,  M = (+0.0001, -0.0002, +0.0027) μB
E sigma→0 (E₀):  -119312.966677 eV
--- Hubbard shell moments (per corrected site; Tr N in electrons; μ in μ_B) ---
  shell 0 (Pr): Tr N=2.1892  μ_S=(+1.9551, +0.0002, +0.0009)  μ_L=(-0.4119, -0.0089, -0.0189)  μ=(+1.5432, -0.0087, -0.0180)
  shell 1 (Pr): Tr N=2.1817  μ_S=(-1.9525, -0.0003, +0.0016)  μ_L=(+0.3979, +0.0095, -0.0337)  μ=(-1.5547, +0.0092, -0.0322)
  shell 2 (Tb): Tr N=8.0164  μ_S=(-5.8658, +0.0000, +0.0002)  μ_L=(-0.4035, +0.0015, +0.0023)  μ=(-6.2694, +0.0015, +0.0025)
  shell 3 (Tb): Tr N=8.0173  μ_S=(+5.8652, -0.0000, +0.0000)  μ_L=(+0.3999, -0.0017, +0.0016)  μ=(+6.2651, -0.0017, +0.0016)

Our DFT code, high-frequency dielectric tensor by linear response in HSE06, polymorph S48, and the hybrid's share of exact exchange
  2.390   -0.004   -0.018
 -0.004    2.433   -0.036
 -0.018   -0.036    2.440
3 / trace = 3 / 7.264 = 0.413

On the structure relaxed in r2SCAN+EpsX+D4, polymorph S48 (36 atoms, P1, 13.065 Å³ an atom). The gaps are between the points of a coarse k-mesh, and so are upper limits
method and order                E (eV)         gap (eV)  net moment (μB)  moments (μB)
r2SCAN+EpsX+D4, lowest order    -119432.0477   9.406     0.0              Pr +1.92,-1.92 Tb -5.93,+5.93
r2SCAN+EpsX+D4, parallel spins  -119432.04769  9.404     16.0             Pr +1.92,+1.92 Tb +5.93,+5.93
HSE06+D4, lowest order          -119350.21883  4.975     0.0              Pr +1.90,-1.90 Tb -5.90,+5.90

The lowest order's own cell after that relaxation, and its moments over 0.3 μB, polymorph S48
a =   4.8358  -0.0111  -0.0043  (Å; length 4.836)
b =   2.0084   9.8524  -0.0192  (Å; length 10.055)
c =   2.1728   1.8215   9.8620  (Å; length 10.261)
element  fractional position   moment (μB)
Pr       0.9358 0.7810 0.2696  +1.92
Pr       0.1659 0.3568 0.2590  -1.92
Tb       0.1185 0.8485 0.7627  -5.93
Tb       0.9721 0.2812 0.7614  +5.93

### Limits

An order is the lowest only among the collinear ones that were tried, and on the one state of the open shells that they started from. Any temperature is for classical spins with fitted couplings. For an open f shell that isn't half filled, those leave out the shell's large anisotropy, and the temperature is no prediction.

## Charges and bonding of TbPrHf2F14 in polymorph S48

It is one ordered structure, in space group P1.

Bader's analysis divides space at the surfaces across which the electron density has no gradient, so that each nucleus has a basin. The basins were found in the density of all electrons, rebuilt from the projector-augmented waves, with the weights of Yu and Trinkle in critic2. The smooth valence density was then added up in them, since a grid can't resolve the cusps at the nuclei.

The cell has 36 atoms, and these vectors in Å, which fix the axes x, y and z and all fractional coordinates: a₁ = (4.7016, -0.0111, -0.0022); a₂ = (1.9527, 9.9040, 0.0123); a₃ = (2.1168, 1.8618, 9.8853). The 4f electrons of Tb and Pr are kept in the core, so their levels, moments and transitions are left out. The density is that of r²SCAN+rVV10 in VASP at 600 eV, on a 5×3×3 mesh of k-points, and is tabulated on a grid of 72×150×150 points.

```
       N       E                     dE             d eps       ncg     rms          rms(c)
DAV:   1    -0.543602380183E+03   -0.54360E+03   -0.12636E+01 10660   0.146E+01    0.837E+01
DAV:   2    -0.543186633659E+03    0.41575E+00   -0.17644E+00 11948   0.787E+00    0.531E+01
DAV:   3    -0.543193447437E+03   -0.68138E-02   -0.53231E-01 11940   0.293E+00    0.195E+00
DAV:   4    -0.543167412886E+03    0.26035E-01   -0.16636E-01 12140   0.243E+00    0.161E+00
DAV:   5    -0.543166959348E+03    0.45354E-03   -0.13849E-02 12100   0.640E-01    0.158E+00
DAV:   6    -0.543166940251E+03    0.19097E-04   -0.94913E-04 13700   0.188E-01    0.160E-01
DAV:   7    -0.543166920099E+03    0.20152E-04   -0.82486E-05 10460   0.669E-02    0.616E-02
DAV:   8    -0.543166918497E+03    0.16025E-05   -0.20958E-05  7140   0.344E-02
   1 F= -.54316692E+03 E0= -.54316692E+03  d E =-.468352E-59
```

This is critic2's table, with the atoms in order of atomic number. Volumes are in bohr³, each of 0.14818 Å³. The last column has the valence electrons in each basin, and the columns cp, ncp and mult, which label the sites, aren't used. Nor are Pop and Lap, the sums of the whole density and its Laplacian, which the cusps spoil.

```
* Integrated atomic properties
# Integrable properties 1 to 4
# Id   cp   ncp   Name  Z   mult     Volume            Pop             Lap          electrons
  1    1    1      F    9   --   8.79577256E+01  9.92569825E+00  9.46322244E-01  7.74327662E+00
  2    2    2      F    9   --   9.37010287E+01  9.71969883E+00 -1.12251986E-01  7.74384316E+00
  3    3    3      F    9   --   9.79847149E+01  9.70595756E+00  1.50773649E+00  7.74002059E+00
  4    4    4      F    9   --   8.02491739E+01  9.78008804E+00 -4.20988890E+00  7.73596464E+00
  5    5    5      F    9   --   8.97556173E+01  9.75333723E+00 -4.19503274E-01  7.76545794E+00
  6    6    6      F    9   --   7.89664727E+01  9.74272704E+00  1.50918732E+00  7.73237377E+00
  7    7    7      F    9   --   9.06201217E+01  9.81125619E+00 -2.14910222E-01  7.77125857E+00
  8    8    8      F    9   --   8.83733954E+01  9.75655303E+00 -1.45151061E+00  7.75237874E+00
  9    9    9      F    9   --   8.51079624E+01  9.72642123E+00 -9.49104866E-01  7.74971245E+00
  10   10   10     F    9   --   1.02142122E+02  9.72370148E+00  9.51449089E-01  7.74482758E+00
  11   11   11     F    9   --   8.61265658E+01  9.71642972E+00 -2.66842304E-01  7.72146180E+00
  12   12   12     F    9   --   8.94751140E+01  9.71931946E+00 -1.46342388E+00  7.74625651E+00
  13   13   13     F    9   --   7.79688099E+01  9.78888986E+00 -1.76284909E+00  7.77187016E+00
  14   14   14     F    9   --   9.46403549E+01  9.74472781E+00  9.88220155E-02  7.74257500E+00
  15   15   15     F    9   --   8.84128842E+01  9.73346888E+00 -7.10020574E-01  7.73499982E+00
  16   16   16     F    9   --   7.78728042E+01  9.88549375E+00 -1.14358535E+00  7.77183985E+00
  17   17   17     F    9   --   1.04296787E+02  9.72156988E+00  8.11634893E-01  7.74632906E+00
  18   18   18     F    9   --   7.80152347E+01  9.86121645E+00 -2.55798137E+00  7.77561527E+00
  19   19   19     F    9   --   8.58729796E+01  9.75678836E+00 -7.34775805E-01  7.75299412E+00
  20   20   20     F    9   --   8.45410016E+01  9.74307021E+00  1.11724912E+00  7.74742488E+00
  21   21   21     F    9   --   8.86680188E+01  9.73635661E+00 -2.89267502E-01  7.75234155E+00
  22   22   22     F    9   --   9.17154511E+01  9.70078733E+00 -1.16185455E+00  7.76237331E+00
  23   23   23     F    9   --   9.06934690E+01  9.77477833E+00 -3.92287989E-01  7.77479893E+00
  24   24   24     F    9   --   9.32578327E+01  9.79573596E+00 -1.33829197E+00  7.72373457E+00
  25   25   25     F    9   --   7.76524201E+01  9.74156124E+00  3.01478646E+00  7.78180782E+00
  26   26   26     F    9   --   8.94875998E+01  9.74228122E+00  3.78538705E-01  7.73077804E+00
  27   27   27     F    9   --   8.16220377E+01  9.70750222E+00  2.38706607E-01  7.74172027E+00
  28   28   28     F    9   --   8.42819489E+01  9.92408763E+00  2.26230844E+00  7.72329301E+00
  29   29   29     Pr   59  --   1.08082841E+02  5.42859453E+01  7.06314894E-01  8.56810451E+00
  30   30   30     Pr   59  --   1.08228216E+02  5.52995080E+01 -1.34489157E+00  8.56309202E+00
  31   31   31     Tb   65  --   8.75777883E+01  7.55439668E+01  2.53820758E+00  6.66783971E+00
  32   32   32     Tb   65  --   8.69241059E+01  6.24160988E+01  2.60468825E+00  6.66945834E+00
  33   33   33     Hf   72  --   6.41616776E+01  6.54216735E+01 -1.20996713E-01  9.13661054E+00
  34   34   34     Hf   72  --   6.38630868E+01  6.51830063E+01 -4.59218815E-03  9.13490059E+00
  35   35   35     Hf   72  --   6.39330205E+01  6.37498721E+01 -4.75765957E-01  9.13519341E+00
  36   36   36     Hf   72  --   6.50147645E+01  7.18846544E+01  2.43864458E+00  9.14347196E+00
------------------------------------------------------------------------------------------------
  Sum                            3.10724515E+03  7.87224229E+02 -1.12430065E-11  2.83999999E+02
```

critic2 took 5.1 s, reading the grids included, with 16 threads (Intel(R) Xeon(R) Processor @ 2.80GHz).

The basins hold 284.000 of the cell's 284 valence electrons, and fill 460.45 of its 460.45 Å³. An atom's charge is the valence count that the calculation gives it, less the electrons N in its basin. Its radius is that of a sphere of the basin's volume.

| Site | Atoms | Fractional position | Valence | N | Charge (e) | Volume (Å³) | Radius (Å) |
| --- | --- | --- | --- | --- | --- | --- | --- |
| Tb1 | 1 | 0.123 0.854 0.760 | 9 | 6.668 | +2.332 | 12.98 | 1.46 |
| Tb2 | 1 | 0.974 0.276 0.766 | 9 | 6.670 | +2.330 | 12.88 | 1.45 |
| Pr1 | 1 | 0.940 0.776 0.274 | 11 | 8.568 | +2.432 | 16.02 | 1.56 |
| Pr2 | 1 | 0.169 0.360 0.255 | 11 | 8.563 | +2.437 | 16.04 | 1.56 |
| Hf1 | 1 | 0.433 0.562 0.522 | 12 | 9.137 | +2.863 | 9.51 | 1.31 |
| Hf2 | 1 | 0.653 0.076 0.523 | 12 | 9.135 | +2.865 | 9.46 | 1.31 |
| Hf3 | 1 | 0.451 0.057 0.002 | 12 | 9.135 | +2.865 | 9.47 | 1.31 |
| Hf4 | 1 | 0.621 0.574 0.007 | 12 | 9.143 | +2.857 | 9.63 | 1.32 |
| F1 | 1 | 0.197 0.913 0.093 | 7 | 7.743 | -0.743 | 13.03 | 1.46 |
| F2 | 1 | 0.623 0.963 0.171 | 7 | 7.744 | -0.744 | 13.89 | 1.49 |
| F3 | 1 | 0.408 0.691 0.651 | 7 | 7.740 | -0.740 | 14.52 | 1.51 |
| F4 | 1 | 0.762 0.915 0.922 | 7 | 7.736 | -0.736 | 11.89 | 1.42 |
| F5 | 1 | 0.004 0.657 0.501 | 7 | 7.766 | -0.766 | 13.30 | 1.47 |
| F6 | 1 | 0.339 0.212 0.608 | 7 | 7.732 | -0.732 | 11.70 | 1.41 |
| F7 | 1 | 0.445 0.747 0.378 | 7 | 7.771 | -0.771 | 13.43 | 1.47 |
| F8 | 1 | 0.288 0.978 0.554 | 7 | 7.752 | -0.752 | 13.10 | 1.46 |
| F9 | 1 | 0.733 0.889 0.656 | 7 | 7.750 | -0.750 | 12.61 | 1.44 |
| F10 | 1 | 0.894 0.957 0.393 | 7 | 7.745 | -0.745 | 15.14 | 1.53 |
| F11 | 1 | 0.190 0.462 0.685 | 7 | 7.721 | -0.721 | 12.76 | 1.45 |
| F12 | 1 | 0.897 0.226 0.436 | 7 | 7.746 | -0.746 | 13.26 | 1.47 |
| F13 | 1 | 0.277 0.020 0.837 | 7 | 7.772 | -0.772 | 11.55 | 1.40 |
| F14 | 1 | 0.477 0.168 0.354 | 7 | 7.743 | -0.743 | 14.02 | 1.50 |
| F15 | 1 | 0.727 0.415 0.614 | 7 | 7.735 | -0.735 | 13.10 | 1.46 |
| F16 | 1 | 0.830 0.107 0.688 | 7 | 7.772 | -0.772 | 11.54 | 1.40 |
| F17 | 1 | 0.226 0.183 0.128 | 7 | 7.746 | -0.746 | 15.46 | 1.55 |
| F18 | 1 | 0.794 0.534 0.361 | 7 | 7.776 | -0.776 | 11.56 | 1.40 |
| F19 | 1 | 0.386 0.240 0.864 | 7 | 7.753 | -0.753 | 12.73 | 1.45 |
| F20 | 1 | 0.800 0.678 0.106 | 7 | 7.747 | -0.747 | 12.53 | 1.44 |
| F21 | 1 | 0.825 0.148 0.971 | 7 | 7.752 | -0.752 | 13.14 | 1.46 |
| F22 | 1 | 0.258 0.476 0.024 | 7 | 7.762 | -0.762 | 13.59 | 1.48 |
| F23 | 1 | 0.708 0.403 0.161 | 7 | 7.775 | -0.775 | 13.44 | 1.47 |
| F24 | 1 | 0.777 0.426 0.898 | 7 | 7.724 | -0.724 | 13.82 | 1.49 |
| F25 | 1 | 0.309 0.604 0.191 | 7 | 7.782 | -0.782 | 11.51 | 1.40 |
| F26 | 1 | 0.892 0.668 0.848 | 7 | 7.731 | -0.731 | 13.26 | 1.47 |
| F27 | 1 | 0.323 0.430 0.429 | 7 | 7.742 | -0.742 | 12.10 | 1.42 |
| F28 | 1 | 0.346 0.732 0.927 | 7 | 7.723 | -0.723 | 12.49 | 1.44 |

For an error bar the charges were found again in r²SCAN with lighter settings: 500 eV, a 2×1×1 mesh, a grid of 60×120×128 points and no rVV10.

```
* Integrated atomic properties
# Integrable properties 1 to 4
# Id   cp   ncp   Name  Z   mult     Volume            Pop             Lap          electrons
  1    1    1      F    9   --   8.77581237E+01  9.69079550E+00  6.84537515E-01  7.74315185E+00
  2    2    2      F    9   --   9.38108503E+01  9.68042566E+00  1.31378973E+00  7.74566187E+00
  3    3    3      F    9   --   9.82360555E+01  9.68575775E+00  1.10719164E+00  7.74138187E+00
  4    4    4      F    9   --   8.00826215E+01  9.77339276E+00 -4.46437115E+00  7.73558224E+00
  5    5    5      F    9   --   8.95196273E+01  9.95315159E+00 -6.80056809E-01  7.76595974E+00
  6    6    6      F    9   --   7.88576135E+01  9.66170316E+00 -1.05483016E-01  7.73237322E+00
  7    7    7      F    9   --   9.04605852E+01  9.68999113E+00  1.12994310E-01  7.77150608E+00
  8    8    8      F    9   --   8.79588839E+01  9.74562564E+00 -4.70997354E+00  7.75210672E+00
  9    9    9      F    9   --   8.50815666E+01  9.80923123E+00 -1.02007791E+00  7.75036342E+00
  10   10   10     F    9   --   1.02565828E+02  9.70979514E+00  2.60158014E-01  7.74579608E+00
  11   11   11     F    9   --   8.58516608E+01  9.62019537E+00 -2.99670611E-01  7.72160535E+00
  12   12   12     F    9   --   8.92816737E+01  9.95543106E+00  2.06220402E+00  7.74610370E+00
  13   13   13     F    9   --   7.79501656E+01  9.70685090E+00 -9.55921563E-01  7.77292820E+00
  14   14   14     F    9   --   9.47376564E+01  9.70590180E+00 -1.09953612E+00  7.74415451E+00
  15   15   15     F    9   --   8.83579195E+01  9.66925316E+00 -1.81716871E+00  7.73539126E+00
  16   16   16     F    9   --   7.78620480E+01  9.96218034E+00  2.29803235E+00  7.77302690E+00
  17   17   17     F    9   --   1.04270971E+02  9.70181401E+00 -1.01902512E-01  7.74635323E+00
  18   18   18     F    9   --   7.80284004E+01  9.81689671E+00  7.90123179E-01  7.77658159E+00
  19   19   19     F    9   --   8.58985874E+01  9.75394985E+00 -1.41544980E+00  7.75363617E+00
  20   20   20     F    9   --   8.45411531E+01  9.67857423E+00  9.28426220E-01  7.74809218E+00
  21   21   21     F    9   --   8.83255035E+01  9.68741041E+00  3.11591628E-01  7.75211869E+00
  22   22   22     F    9   --   9.14370429E+01  9.79930302E+00 -1.69370073E+00  7.76302144E+00
  23   23   23     F    9   --   9.06137087E+01  9.65573609E+00 -6.90550146E-01  7.77485654E+00
  24   24   24     F    9   --   9.33873832E+01  9.80766585E+00  1.85696081E-01  7.72492566E+00
  25   25   25     F    9   --   7.77124440E+01  9.64482514E+00  1.48205098E+00  7.78300609E+00
  26   26   26     F    9   --   8.94243461E+01  9.66396491E+00  1.08574509E+00  7.73142695E+00
  27   27   27     F    9   --   8.15894871E+01  9.69535102E+00  2.07756760E+00  7.74247285E+00
  28   28   28     F    9   --   8.41683810E+01  9.72838101E+00 -1.01546532E+00  7.72312949E+00
  29   29   29     Pr   59  --   1.08264334E+02  5.51170428E+01 -6.21269094E-01  8.56567306E+00
  30   30   30     Pr   59  --   1.08418117E+02  5.55848344E+01 -1.32610036E+00  8.56097978E+00
  31   31   31     Tb   65  --   8.78593354E+01  5.72079605E+01  8.02318732E-01  6.66715975E+00
  32   32   32     Tb   65  --   8.71729321E+01  6.28647354E+01  4.54871802E-01  6.66828726E+00
  33   33   33     Hf   72  --   6.42460049E+01  6.62739546E+01  7.01149058E-01  9.13425032E+00
  34   34   34     Hf   72  --   6.39746171E+01  8.17846721E+01  1.83867017E+00  9.13248444E+00
  35   35   35     Hf   72  --   6.40446733E+01  7.49440750E+01  5.07145620E-01  9.13273125E+00
  36   36   36     Hf   72  --   6.50682896E+01  7.76757504E+01  3.43922001E+00  9.14103286E+00
  37    --   --    ??   --  --   4.26557428E-01  6.98190005E-04 -4.26786355E-01  6.97621417E-04
------------------------------------------------------------------------------------------------
  Sum                            3.10724515E+03  8.04107278E+02  8.23247026E-12  2.84000010E+02
```

critic2 took 4.6 s, reading the grids included, with 16 threads (Intel(R) Xeon(R) Processor).

Then they were found with those settings in the hybrid HSE06.

```
       N       E                     dE             d eps       ncg     rms          rms(c)
DAV:   1    -0.315981695949E+03   -0.31598E+03   -0.68450E+00   720   0.999E+00    0.194E+02
DAV:   2    -0.316035239289E+03   -0.53543E-01   -0.38835E-01  1260   0.248E+00    0.179E+02
DAV:   3    -0.316019217722E+03    0.16022E-01   -0.19917E-02  1170   0.521E-01    0.142E+02
DAV:   4    -0.316011983960E+03    0.72338E-02   -0.83837E-03  1020   0.327E-01    0.110E+02
DAV:   5    -0.316009290560E+03    0.26934E-02   -0.36619E-03   990   0.225E-01    0.849E+01
DAV:   6    -0.316008329850E+03    0.96071E-03   -0.16896E-03   870   0.158E-01    0.645E+01
DAV:   7    -0.316008024858E+03    0.30499E-03   -0.10489E-03   630   0.130E-01    0.500E+01
DAV:   8    -0.316007948814E+03    0.76044E-04   -0.48858E-04   540   0.108E-01    0.380E+01
DAV:   9    -0.316007974617E+03   -0.25803E-04   -0.57153E-04   600   0.104E-01    0.297E+01
DAV:  10    -0.316008019181E+03   -0.44564E-04   -0.29778E-04   600   0.779E-02    0.230E+01
DAV:  11    -0.316008058003E+03   -0.38822E-04   -0.16709E-04   540   0.702E-02    0.175E+01
DAV:  12    -0.316008089446E+03   -0.31444E-04   -0.12639E-04   540   0.549E-02    0.135E+01
DAV:  13    -0.316008114548E+03   -0.25102E-04   -0.88171E-05   540   0.504E-02    0.104E+01
DAV:  14    -0.316008132351E+03   -0.17803E-04   -0.64043E-05   540   0.398E-02
   1 F= -.31600813E+03 E0= -.31600813E+03  d E =-.116737E-16
```

```
* Integrated atomic properties
# Integrable properties 1 to 4
# Id   cp   ncp   Name  Z   mult     Volume            Pop             Lap          electrons
  1    1    1      F    9   --   8.79188107E+01  9.69688014E+00  5.64057818E-01  7.74901360E+00
  2    2    2      F    9   --   9.39120537E+01  9.68648634E+00  1.35666858E+00  7.75146940E+00
  3    3    3      F    9   --   9.83750341E+01  9.69261965E+00  1.31271360E+00  7.74824756E+00
  4    4    4      F    9   --   8.01607024E+01  9.78010942E+00 -4.60746330E+00  7.74228140E+00
  5    5    5      F    9   --   8.97069967E+01  9.95968002E+00 -8.08199969E-01  7.77237421E+00
  6    6    6      F    9   --   7.89243067E+01  9.66847701E+00 -3.49046490E-01  7.73906100E+00
  7    7    7      F    9   --   9.07017653E+01  9.69519799E+00  1.15478050E-01  7.77639169E+00
  8    8    8      F    9   --   8.80574382E+01  9.75248892E+00 -4.90681695E+00  7.75895170E+00
  9    9    9      F    9   --   8.51481660E+01  9.81583414E+00 -1.18437840E+00  7.75695385E+00
  10   10   10     F    9   --   1.02802956E+02  9.71611683E+00  2.39031132E-01  7.75191457E+00
  11   11   11     F    9   --   8.59002079E+01  9.62737334E+00 -2.70287825E-01  7.72874469E+00
  12   12   12     F    9   --   8.94450944E+01  9.96143406E+00  2.40410145E+00  7.75200196E+00
  13   13   13     F    9   --   7.80124582E+01  9.71329032E+00 -6.52005452E-01  7.77932026E+00
  14   14   14     F    9   --   9.48729147E+01  9.71203568E+00 -1.20461046E+00  7.75004837E+00
  15   15   15     F    9   --   8.84306510E+01  9.67624615E+00 -1.59866558E+00  7.74230856E+00
  16   16   16     F    9   --   7.79204731E+01  9.96826235E+00  1.88619774E+00  7.77916178E+00
  17   17   17     F    9   --   1.04492364E+02  9.70833322E+00 -1.05742369E-01  7.75267343E+00
  18   18   18     F    9   --   7.81612274E+01  9.82193718E+00  6.66066478E-01  7.78133223E+00
  19   19   19     F    9   --   8.59634007E+01  9.76045358E+00 -1.49259651E+00  7.76011393E+00
  20   20   20     F    9   --   8.47300248E+01  9.68522796E+00  1.12490548E+00  7.75450458E+00
  21   21   21     F    9   --   8.84406634E+01  9.69433352E+00  4.97709175E-01  7.75898422E+00
  22   22   22     F    9   --   9.16231416E+01  9.80575025E+00 -1.72808861E+00  7.76930431E+00
  23   23   23     F    9   --   9.08237819E+01  9.66026994E+00 -6.61023263E-01  7.77905575E+00
  24   24   24     F    9   --   9.34598179E+01  9.81470055E+00 -8.97545023E-02  7.73196377E+00
  25   25   25     F    9   --   7.78614908E+01  9.64918654E+00  1.43770801E+00  7.78699978E+00
  26   26   26     F    9   --   8.94817023E+01  9.67133117E+00  1.22756975E+00  7.73876799E+00
  27   27   27     F    9   --   8.17439800E+01  9.70155513E+00  2.03846701E+00  7.74841610E+00
  28   28   28     F    9   --   8.42274829E+01  9.73528335E+00 -1.00219281E+00  7.72996066E+00
  29   29   29     Pr   59  --   1.07284743E+02  5.51097059E+01 -6.01985293E-01  8.55838367E+00
  30   30   30     Pr   59  --   1.07449611E+02  5.55776502E+01 -1.23301584E+00  8.55372716E+00
  31   31   31     Tb   65  --   8.76461484E+01  5.71920702E+01  7.70068041E-01  6.65194611E+00
  32   32   32     Tb   65  --   8.69626896E+01  6.28490154E+01  3.15956541E-01  6.65325977E+00
  33   33   33     Hf   72  --   6.39573367E+01  6.62410781E+01  7.08135827E-01  9.10176433E+00
  34   34   34     Hf   72  --   6.36961140E+01  8.17520578E+01  2.00307828E+00  9.10063240E+00
  35   35   35     Hf   72  --   6.37668159E+01  7.49112244E+01  8.53365535E-01  9.10070104E+00
  36   36   36     Hf   72  --   6.47478236E+01  7.76425437E+01  3.41352431E+00  9.10860542E+00
  37    --   --    ??   --  --   4.34760393E-01  6.66774207E-04 -4.38929206E-01  6.68935335E-04
------------------------------------------------------------------------------------------------
  Sum                            3.10724515E+03  8.04106907E+02  2.39068210E-11  2.84000010E+02
```

The error bar is the root of the sum of the squares of the two changes in each element's mean. It covers the settings and the choice between these two functionals, and not the choice of how to divide space.

| Element | First run (e) | Lighter settings (e) | HSE06 (e) | ± |
| --- | --- | --- | --- | --- |
| Tb | +2.331 | +2.332 | +2.347 | 0.015 |
| Pr | +2.434 | +2.437 | +2.444 | 0.008 |
| Hf | +2.862 | +2.865 | +2.897 | 0.032 |
| F | -0.749 | -0.750 | -0.756 | 0.006 |

Hirshfeld's rule divides space otherwise. It shares the density at each point among the atoms in proportion to their free, neutral densities, and usually gives smaller charges. Here it was applied to the smooth valence density of the first run.

```
* Integrated atomic properties
# Integrable properties 1 to 4
# Id   cp   ncp   Name  Z   mult     Volume            Pop             Lap          electrons
  1    1    1      F    9   --   5.85376660E+01  9.39536561E+00 -2.28892313E+00  7.20787327E+00
  2    2    2      F    9   --   6.23001410E+01  9.20817780E+00 -2.18310122E+00  7.22794108E+00
  3    3    3      F    9   --   6.28145638E+01  9.17297271E+00 -2.21557102E+00  7.20014916E+00
  4    4    4      F    9   --   5.57802797E+01  9.24620075E+00 -2.27440655E+00  7.19431225E+00
  5    5    5      F    9   --   5.99278190E+01  9.21276897E+00 -2.27440080E+00  7.22198378E+00
  6    6    6      F    9   --   5.51017526E+01  9.20978715E+00 -2.27479813E+00  7.19128496E+00
  7    7    7      F    9   --   5.96062558E+01  9.25739855E+00 -2.36065298E+00  7.21465110E+00
  8    8    8      F    9   --   5.89002195E+01  9.21140256E+00 -2.27862328E+00  7.20151859E+00
  9    9    9      F    9   --   5.80265536E+01  9.18447222E+00 -2.27316432E+00  7.20180590E+00
  10   10   10     F    9   --   6.46624437E+01  9.19607542E+00 -2.22957848E+00  7.21255924E+00
  11   11   11     F    9   --   5.96292922E+01  9.21148325E+00 -2.14287615E+00  7.20868356E+00
  12   12   12     F    9   --   5.92764811E+01  9.18585572E+00 -2.27909211E+00  7.20802336E+00
  13   13   13     F    9   --   5.40807063E+01  9.23049017E+00 -2.36046404E+00  7.20847425E+00
  14   14   14     F    9   --   6.25982571E+01  9.23231108E+00 -2.18804454E+00  7.22576699E+00
  15   15   15     F    9   --   5.86183327E+01  9.20075774E+00 -2.25313875E+00  7.19481008E+00
  16   16   16     F    9   --   5.38305138E+01  9.32337566E+00 -2.38674010E+00  7.20445172E+00
  17   17   17     F    9   --   6.53936052E+01  9.19571894E+00 -2.21748342E+00  7.21608921E+00
  18   18   18     F    9   --   5.47916162E+01  9.31308833E+00 -2.37006302E+00  7.22496857E+00
  19   19   19     F    9   --   5.83981693E+01  9.20981449E+00 -2.29521763E+00  7.20072693E+00
  20   20   20     F    9   --   5.72526220E+01  9.20188792E+00 -2.29162152E+00  7.20180704E+00
  21   21   21     F    9   --   5.88334037E+01  9.19016104E+00 -2.28406761E+00  7.20044407E+00
  22   22   22     F    9   --   6.10041699E+01  9.16359747E+00 -2.25181820E+00  7.22215936E+00
  23   23   23     F    9   --   5.93993682E+01  9.21392575E+00 -2.39028366E+00  7.21134022E+00
  24   24   24     F    9   --   6.06704078E+01  9.27507287E+00 -2.20889219E+00  7.19443750E+00
  25   25   25     F    9   --   5.41079150E+01  9.18952660E+00 -2.39845099E+00  7.22701223E+00
  26   26   26     F    9   --   6.09482719E+01  9.22983154E+00 -2.15531915E+00  7.21166213E+00
  27   27   27     F    9   --   5.60355536E+01  9.16964314E+00 -2.30170601E+00  7.19859710E+00
  28   28   28     F    9   --   5.68844921E+01  9.38846188E+00 -2.28462239E+00  7.17930963E+00
  29   29   29     Pr   59  --   2.16992324E+02  5.59498329E+01  7.67330775E+00  1.02338830E+01
  30   30   30     Pr   59  --   2.18330016E+02  5.69605246E+01  7.66256775E+00  1.02257639E+01
  31   31   31     Tb   65  --   1.81080276E+02  7.71648810E+01  7.14549052E+00  8.31985887E+00
  32   32   32     Tb   65  --   1.81929811E+02  6.40396105E+01  7.20340461E+00  8.32516028E+00
  33   33   33     Hf   72  --   1.64458409E+02  6.75338049E+01  8.48194594E+00  1.12705837E+01
  34   34   34     Hf   72  --   1.64864448E+02  6.73011108E+01  8.54914702E+00  1.12720217E+01
  35   35   35     Hf   72  --   1.65520768E+02  6.58689140E+01  8.56125543E+00  1.12728761E+01
  36   36   36     Hf   72  --   1.66658225E+02  7.39859251E+01  8.43600238E+00  1.12670083E+01
------------------------------------------------------------------------------------------------
  Sum                            3.10724515E+03  7.87224229E+02  2.05155004E-10  2.83999999E+02
```

critic2 took 14.3 s, reading the grids included, with 16 threads (Intel(R) Xeon(R) Processor @ 2.80GHz).

| Element | Valence | Mean N | Hirshfeld charge (e) | Bader charge (e) |
| --- | --- | --- | --- | --- |
| Tb | 9 | 8.323 | +0.677 | +2.331 |
| Pr | 11 | 10.230 | +0.770 | +2.434 |
| Hf | 12 | 11.271 | +0.729 | +2.862 |
| F | 7 | 7.208 | -0.208 | -0.749 |

The nominal charges are oxidation states that were assumed with the composition, and not calculated, so they need not be this structure's. Against them the mean Bader charges are Tb +2.33 for +3 (78%), Pr +2.43 for +3 (81%), Hf +2.86 for +4 (72%) and F -0.75 for -1 (75%).

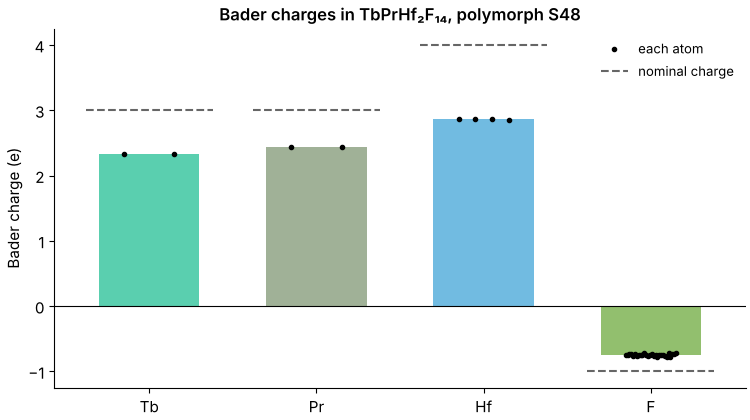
The Bader charge of each atom (dots) and each element's mean (bars), with the assumed nominal charges (dashed).

Neighbours are pairs with no third atom in the sphere that they span, and within 1.2 times either atom's nearest distance, with each distance scaled by the two covalent radii. A contact with under a fifth of the density of the densest one between the same elements is left out, as is one whose line dips twice. Along each pair's straight line the density of all electrons was interpolated, and its least value found. That lies close to the bond critical point of an unbent bond. It is low where closed shells touch, and higher where electrons are shared. Its place divides the distance into two radii.

| Pair | Distance (Å) | In the cell | Least density (e/Å³) | First radius (Å) | Second radius (Å) |
| --- | --- | --- | --- | --- | --- |
| Hf4–F28 | 1.994 | 1 | 0.749 | 1.06 | 0.94 |
| Hf1–F27 | 1.996 | 1 | 0.748 | 1.06 | 0.94 |
| Hf4–F24 | 2.001 | 1 | 0.735 | 1.06 | 0.94 |
| Hf4–F20 | 2.004 | 1 | 0.733 | 1.06 | 0.94 |
| Hf3–F1 | 2.008 | 1 | 0.724 | 1.06 | 0.94 |
| Hf2–F10 | 2.012 | 1 | 0.719 | 1.07 | 0.95 |
| Hf1–F11 | 2.014 | 1 | 0.721 | 1.07 | 0.95 |
| Hf2–F12 | 2.014 | 1 | 0.714 | 1.07 | 0.95 |
| Hf2–F6 | 2.014 | 1 | 0.710 | 1.07 | 0.95 |
| Hf3–F17 | 2.017 | 1 | 0.710 | 1.07 | 0.95 |
| Hf3–F4 | 2.024 | 1 | 0.693 | 1.07 | 0.95 |
| Hf1–F3 | 2.025 | 1 | 0.692 | 1.07 | 0.95 |
| Hf1–F15 | 2.031 | 1 | 0.678 | 1.08 | 0.95 |
| Hf4–F26 | 2.032 | 1 | 0.686 | 1.08 | 0.96 |
| Hf2–F14 | 2.035 | 1 | 0.682 | 1.08 | 0.96 |
| Hf3–F2 | 2.036 | 1 | 0.682 | 1.08 | 0.96 |
| Hf3–F21 | 2.075 | 1 | 0.612 | 1.10 | 0.98 |
| Hf2–F8 | 2.077 | 1 | 0.610 | 1.10 | 0.98 |
| Hf3–F19 | 2.085 | 1 | 0.602 | 1.11 | 0.98 |
| Hf2–F9 | 2.090 | 1 | 0.592 | 1.11 | 0.98 |
| Hf4–F22 | 2.094 | 1 | 0.593 | 1.11 | 0.98 |
| Hf1–F5 | 2.096 | 1 | 0.585 | 1.11 | 0.99 |
| Hf4–F23 | 2.110 | 1 | 0.561 | 1.12 | 0.99 |
| Hf1–F7 | 2.117 | 1 | 0.552 | 1.12 | 0.99 |
| Hf1–F18 | 2.135 | 1 | 0.523 | 1.13 | 1.00 |
| Hf2–F16 | 2.140 | 1 | 0.513 | 1.13 | 1.01 |
| Hf3–F13 | 2.155 | 1 | 0.492 | 1.12 | 1.03 |
| Hf4–F25 | 2.180 | 1 | 0.461 | 1.13 | 1.05 |
| Tb2–F24 | 2.207 | 1 | 0.466 | 1.19 | 1.02 |
| Tb2–F6 | 2.210 | 1 | 0.467 | 1.19 | 1.02 |
| Tb1–F28 | 2.215 | 1 | 0.460 | 1.20 | 1.02 |
| Tb1–F4 | 2.219 | 1 | 0.458 | 1.20 | 1.02 |
| Tb2–F15 | 2.221 | 1 | 0.453 | 1.20 | 1.02 |
| Tb2–F11 | 2.230 | 1 | 0.448 | 1.20 | 1.03 |
| Tb1–F9 | 2.243 | 1 | 0.442 | 1.21 | 1.03 |
| Tb1–F3 | 2.259 | 1 | 0.415 | 1.22 | 1.04 |
| Tb1–F8 | 2.269 | 1 | 0.416 | 1.23 | 1.04 |
| Tb2–F21 | 2.272 | 1 | 0.413 | 1.23 | 1.05 |
| Tb1–F26 | 2.275 | 1 | 0.400 | 1.23 | 1.05 |
| Tb1–F13 | 2.289 | 1 | 0.388 | 1.24 | 1.05 |
| Tb2–F16 | 2.291 | 1 | 0.386 | 1.24 | 1.05 |
| Tb2–F19 | 2.300 | 1 | 0.381 | 1.24 | 1.06 |
| Tb1–F16 | 2.683 | 1 | 0.140 | 1.42 | 1.26 |
| Tb2–F13 | 2.723 | 1 | 0.128 | 1.44 | 1.28 |
| Pr1–F1 | 2.330 | 1 | 0.393 | 1.28 | 1.05 |
| Pr2–F27 | 2.337 | 1 | 0.386 | 1.29 | 1.05 |
| Pr2–F12 | 2.349 | 1 | 0.376 | 1.29 | 1.06 |
| Pr2–F14 | 2.360 | 1 | 0.370 | 1.30 | 1.06 |
| Pr1–F10 | 2.363 | 1 | 0.363 | 1.30 | 1.06 |
| Pr1–F2 | 2.364 | 1 | 0.366 | 1.30 | 1.06 |
| Pr1–F25 | 2.380 | 1 | 0.355 | 1.31 | 1.07 |
| Pr2–F17 | 2.388 | 1 | 0.343 | 1.31 | 1.07 |
| Pr1–F7 | 2.394 | 1 | 0.348 | 1.32 | 1.08 |
| Pr2–F22 | 2.403 | 1 | 0.347 | 1.30 | 1.11 |
| Pr1–F20 | 2.421 | 1 | 0.313 | 1.33 | 1.09 |
| Pr1–F5 | 2.425 | 1 | 0.327 | 1.31 | 1.12 |
| Pr2–F23 | 2.479 | 1 | 0.277 | 1.36 | 1.12 |
| Pr2–F18 | 2.495 | 1 | 0.266 | 1.35 | 1.15 |
| Pr2–F25 | 2.579 | 1 | 0.222 | 1.39 | 1.19 |
| Pr1–F18 | 2.588 | 1 | 0.217 | 1.40 | 1.19 |
| Pr2–F23 | 2.602 | 1 | 0.207 | 1.41 | 1.20 |
| Pr1–F7 | 2.737 | 1 | 0.146 | 1.48 | 1.26 |

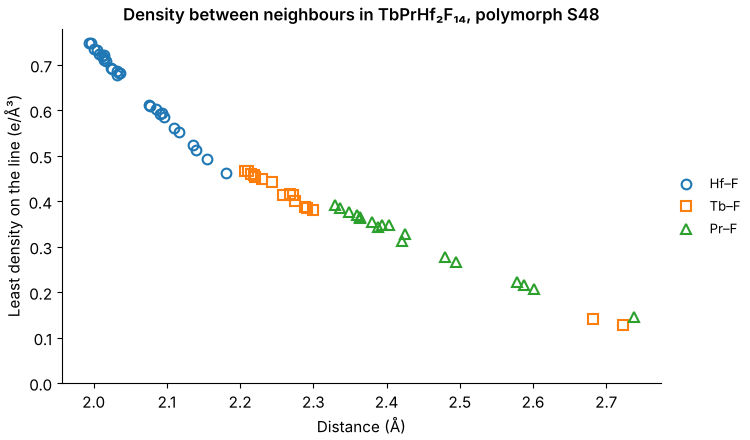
The least electron density on the straight line between each pair of neighbours, against their distance.

This is the density in e/Å³ along the densest contact of each pair of elements, against the share of the way from the first atom to the second.

| Share | Hf–F, 1.99 Å | Tb–F, 2.21 Å | Pr–F, 2.33 Å |
| --- | --- | --- | --- |
| 0.15 | 94.2 | 60 | 44.4 |
| 0.20 | 27.7 | 17.7 | 13.8 |
| 0.25 | 11.4 | 7.25 | 5.2 |
| 0.30 | 5.94 | 3.96 | 2.89 |
| 0.35 | 3.24 | 2.27 | 1.8 |
| 0.40 | 1.8 | 1.29 | 1.1 |
| 0.45 | 1.08 | 0.758 | 0.675 |
| 0.50 | 0.788 | 0.518 | 0.456 |
| 0.55 | 0.764 | 0.47 | 0.393 |
| 0.60 | 0.961 | 0.581 | 0.467 |
| 0.65 | 1.42 | 0.89 | 0.711 |
| 0.70 | 2.25 | 1.52 | 1.25 |
| 0.75 | 3.69 | 2.7 | 2.29 |
| 0.80 | 6.04 | 4.83 | 4.26 |
| 0.85 | 9.4 | 8.27 | 7.64 |

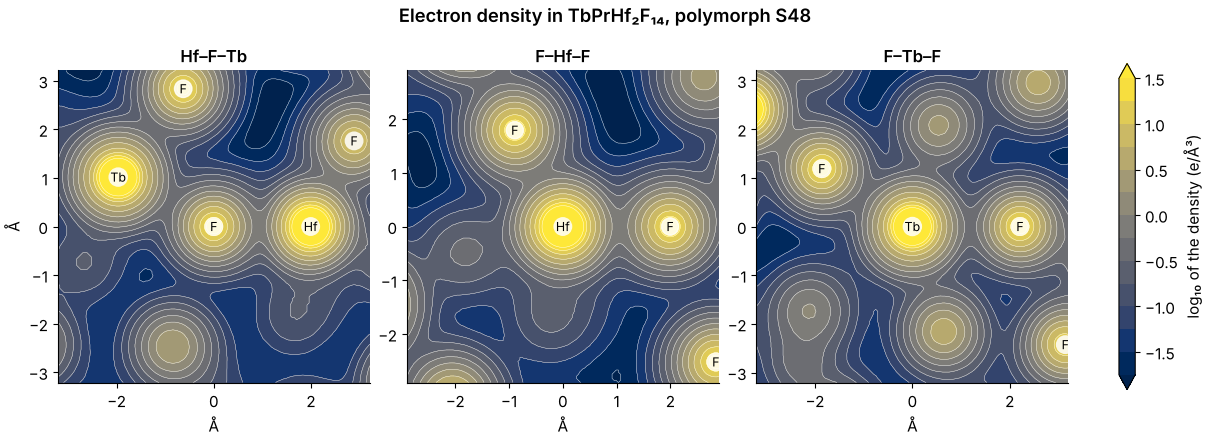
The density of all electrons in planes through Hf–F–Tb, F–Hf–F and F–Tb–F, with contours a quarter of a decade apart. Atoms within 0.35 Å of a plane are labelled.

The electron localisation function, ELF, is near 1 where electrons pair, 0.5 in a uniform gas, and near 0 between closed shells. It was found from the smooth valence orbitals on a grid of 28×60×64 points, so it is only qualitative near a nucleus, and means nothing inside the cores. These are its values along the same lines.

| Share | Hf–F | Tb–F | Pr–F |
| --- | --- | --- | --- |
| 0.25 | 0.87 | 0.24 | 0.78 |
| 0.30 | 0.86 | 0.35 | 0.80 |
| 0.35 | 0.78 | 0.39 | 0.79 |
| 0.40 | 0.55 | 0.32 | 0.71 |
| 0.45 | 0.27 | 0.21 | 0.47 |
| 0.50 | 0.16 | 0.15 | 0.20 |
| 0.55 | 0.23 | 0.18 | 0.12 |
| 0.60 | 0.47 | 0.37 | 0.23 |
| 0.65 | 0.71 | 0.65 | 0.54 |
| 0.70 | 0.81 | 0.80 | 0.76 |
| 0.75 | 0.81 | 0.83 | 0.83 |

| Pair | Mean ELF where the density is least |
| --- | --- |
| Hf–F | 0.17 |
| Tb–F | 0.14 |
| Pr–F | 0.09 |

Its maxima above 0.6 that lie over 0.45 Å from every nucleus mark bonding pairs, lone pairs, or the closed outer shell of an anion or a cation. One this close to a heavy atom can lie inside its core. In a void with almost no density the function is unreliable. Those over 0.5 Å beyond the nearest atom's covalent radius aren't listed. This is the highest beside each site.

| Nearest site | ELF | Fractional position | Distance (Å) | Next nearest | Its distance (Å) |
| --- | --- | --- | --- | --- | --- |
| Hf4 | 0.89 | 0.571 0.567 0.969 | 0.52 | F24 | 1.77 |
| Hf3 | 0.88 | 0.500 0.083 0.031 | 0.55 | F21 | 1.72 |
| Hf2 | 0.88 | 0.607 0.067 0.484 | 0.52 | F14 | 1.64 |
| Hf1 | 0.88 | 0.536 0.583 0.516 | 0.55 | F3 | 1.89 |
| F22 | 0.85 | 0.250 0.450 0.984 | 0.53 | Hf4 | 2.41 |
| F9 | 0.85 | 0.750 0.850 0.625 | 0.54 | Hf2 | 2.29 |
| F19 | 0.85 | 0.393 0.283 0.891 | 0.57 | Hf3 | 2.31 |
| F21 | 0.85 | 0.929 0.117 0.984 | 0.55 | F13 | 2.22 |
| F8 | 0.85 | 0.214 0.000 0.516 | 0.56 | F10 | 2.30 |
| F26 | 0.85 | 0.929 0.633 0.812 | 0.54 | Hf4 | 2.25 |
| F7 | 0.85 | 0.357 0.783 0.406 | 0.58 | F5 | 2.22 |
| F5 | 0.85 | 0.929 0.617 0.516 | 0.57 | F18 | 2.19 |
| F25 | 0.85 | 0.393 0.600 0.219 | 0.53 | F20 | 2.21 |
| F11 | 0.85 | 0.107 0.500 0.703 | 0.52 | Hf1 | 2.21 |
| F1 | 0.85 | 0.107 0.917 0.062 | 0.56 | Hf3 | 2.25 |
| F23 | 0.85 | 0.750 0.367 0.125 | 0.56 | Hf4 | 2.22 |
| F2 | 0.85 | 0.679 0.000 0.188 | 0.56 | Hf3 | 2.29 |
| F20 | 0.85 | 0.893 0.700 0.078 | 0.53 | Hf4 | 2.28 |
| F12 | 0.85 | 0.964 0.233 0.469 | 0.53 | Hf2 | 2.27 |
| F28 | 0.85 | 0.250 0.733 0.969 | 0.55 | Hf4 | 2.17 |
| F14 | 0.85 | 0.429 0.133 0.328 | 0.59 | F17 | 2.36 |
| F24 | 0.85 | 0.714 0.383 0.922 | 0.55 | Tb2 | 2.17 |
| F18 | 0.85 | 0.714 0.533 0.328 | 0.56 | Hf1 | 2.20 |
| F15 | 0.85 | 0.821 0.400 0.578 | 0.54 | Tb2 | 2.23 |
| F16 | 0.85 | 0.750 0.100 0.734 | 0.54 | Tb2 | 2.33 |
| F27 | 0.85 | 0.250 0.400 0.469 | 0.55 | F6 | 2.14 |
| F3 | 0.85 | 0.500 0.717 0.641 | 0.53 | F9 | 2.27 |
| F6 | 0.85 | 0.250 0.233 0.578 | 0.55 | Tb2 | 2.17 |
| F10 | 0.85 | 0.929 0.983 0.344 | 0.53 | Hf2 | 2.29 |
| F13 | 0.85 | 0.214 0.067 0.812 | 0.54 | Tb2 | 2.20 |
| F4 | 0.85 | 0.714 0.867 0.938 | 0.55 | Hf3 | 2.23 |
| F17 | 0.85 | 0.179 0.150 0.172 | 0.53 | Hf3 | 2.22 |
| Pr1 | 0.84 | 0.107 0.783 0.281 | 0.82 | F7 | 1.98 |
| Pr2 | 0.83 | 0.321 0.333 0.219 | 0.77 | F23 | 2.00 |

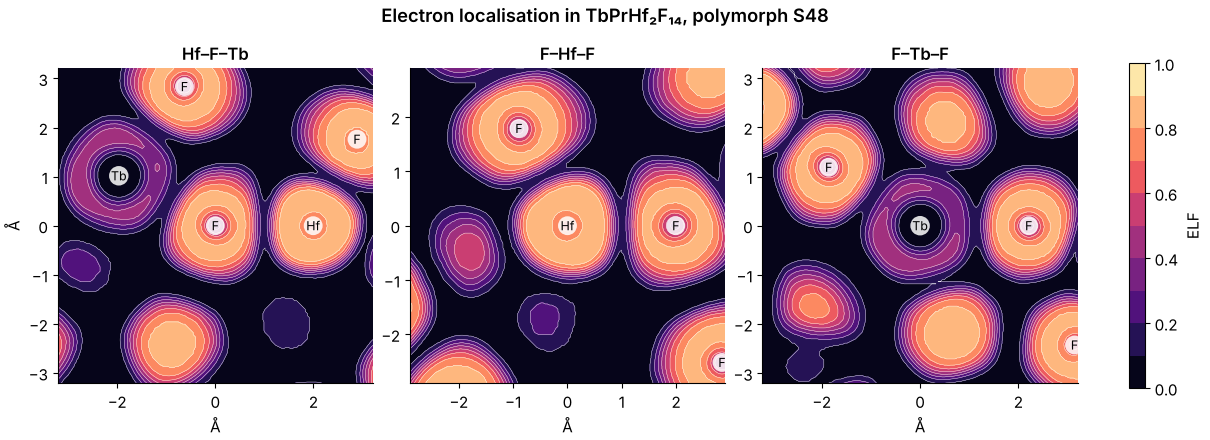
The electron localisation function of the valence electrons in planes through Hf–F–Tb, F–Hf–F and F–Tb–F. Atoms within 0.35 Å of a plane are labelled, and values inside their cores mean nothing. Any specks or ragged edges where the density is low are numerical noise.

VASP averages an electron's electrostatic energy in the smooth density over a small sphere round each nucleus. Between atoms of one element, a lower energy tends to bind the core electrons more tightly. It isn't a core level, which also feels exchange and correlation, and the true shape of the atom's own shells inside its sphere. So calculated core levels can split by more or less. These are VASP's values in eV, with the atoms in order of atomic number.

```
 average (electrostatic) potential at core
       1-119.4051       2-118.8608       3-119.4715       4-119.3907       5-119.0142
       6-119.4338       7-119.5968       8-119.3559       9-119.4922      10-119.3659
      11-118.9737      12-119.3803      13-119.3949      14-118.9388      15-119.4009
      16-119.5106      17-119.2589      18-119.2432      19-119.4254      20-119.3299
      21-119.3142      22-119.0492      23-119.6932      24-119.4694      25-119.3803
      26-119.0417      27-119.4309      28-119.7646      29 -42.2296      30 -42.3120
      31 -39.7486      32 -39.6311      33 -96.2415      34 -96.2142      35 -96.1903
      36 -96.2617
```

| Site | Energy at the core (eV) | Below the element's mean (eV) | Madelung potential of the Bader charges (V) | Of the nominal charges (V) |
| --- | --- | --- | --- | --- |
| Tb1 | -39.749 | +0.06 | -21.70 | -28.13 |
| Tb2 | -39.631 | -0.06 | -21.91 | -28.49 |
| Pr1 | -42.230 | -0.04 | -21.36 | -27.02 |
| Pr2 | -42.312 | +0.04 | -21.42 | -27.10 |
| Hf1 | -96.242 | +0.01 | -27.28 | -37.55 |
| Hf2 | -96.214 | -0.01 | -27.32 | -37.50 |
| Hf3 | -96.190 | -0.04 | -27.37 | -37.56 |
| Hf4 | -96.262 | +0.03 | -27.16 | -37.50 |
| F1 | -119.405 | +0.07 | +8.68 | +11.64 |
| F2 | -118.861 | -0.47 | +7.82 | +10.42 |
| F3 | -119.472 | +0.14 | +8.50 | +11.68 |
| F4 | -119.391 | +0.06 | +8.92 | +12.33 |
| F5 | -119.014 | -0.32 | +8.63 | +11.50 |
| F6 | -119.434 | +0.10 | +8.94 | +12.38 |
| F7 | -119.597 | +0.26 | +9.43 | +12.23 |
| F8 | -119.356 | +0.02 | +8.94 | +12.27 |
| F9 | -119.492 | +0.16 | +9.03 | +12.32 |
| F10 | -119.366 | +0.03 | +8.39 | +11.26 |
| F11 | -118.974 | -0.36 | +7.70 | +10.69 |
| F12 | -119.380 | +0.05 | +8.62 | +11.49 |
| F13 | -119.395 | +0.06 | +9.52 | +12.80 |
| F14 | -118.939 | -0.40 | +7.85 | +10.44 |
| F15 | -119.401 | +0.07 | +8.51 | +11.63 |
| F16 | -119.511 | +0.18 | +9.74 | +13.10 |
| F17 | -119.259 | -0.08 | +8.20 | +10.97 |
| F18 | -119.243 | -0.09 | +9.38 | +12.09 |
| F19 | -119.425 | +0.09 | +8.88 | +12.04 |
| F20 | -119.330 | -0.01 | +8.88 | +11.91 |
| F21 | -119.314 | -0.02 | +8.85 | +12.12 |
| F22 | -119.049 | -0.29 | +8.59 | +11.44 |
| F23 | -119.693 | +0.36 | +9.50 | +12.22 |
| F24 | -119.469 | +0.13 | +8.34 | +11.58 |
| F25 | -119.380 | +0.05 | +9.79 | +12.51 |
| F26 | -119.042 | -0.29 | +7.86 | +10.82 |
| F27 | -119.431 | +0.10 | +8.95 | +11.97 |
| F28 | -119.765 | +0.43 | +8.87 | +12.30 |

The Madelung potentials are Ewald sums over point charges at the other nuclei. A higher one binds electrons more tightly, but it leaves out the atom's own charge and the shapes of its neighbours, so it need not follow small shifts. Their energy, E = ½ Σ qV, is -9.75 eV per atom with the Bader charges and -17.54 with the nominal ones.

## Thermal expansion and heat capacity of polymorph S48

The phonons here are calculated in the learned interatomic potential that was used for the structure search.

A harmonic crystal doesn't expand. A real one does because its frequencies change with strain, so that straining it can lower the phonons' free energy at the cost of some elastic energy. Two routes are taken. The first expands to first order about the static structure, which gives every direction. The second finds the least of the free energy over several volumes, which also gives the bulk modulus against temperature, but it keeps the static shape of the cell at each volume. Neither includes the change of frequency that the phonons' own amplitudes bring.

### Polymorph S48

The structure (P1, 36 atoms) was taken from DFT and relaxed again in the learned potential, since phonons need a structure at rest in the forces that are used. Its volume went from 12.790 to 13.139 Å³ per atom, a change of 2.7%, and the furthest that an atom moved within the cell was 0.171 Å. The conventional cell is then a = 4.855, b = 10.063 and c = 10.294 Å, with α = 77.4°, β = 77.7° and γ = 78.3°.

The force constants come from moving each of the 36 atoms of the primitive cell by ±0.02 Å along three axes, in a supercell of 3096 atoms. On a mesh of 12×6×6 wave vectors, which avoids Γ, the frequencies reach 18.98 THz and average 8.19 THz. The lowest is 0.10 THz, so none is imaginary.

The mesh's modes are spread as follows, per atom of the crystal. Each mode is divided among the elements by their shares of its kinetic energy.

| Frequency (THz) | All | F | Pr | Tb | Hf |
| --- | --- | --- | --- | --- | --- |
| 0.00 to 0.63 | 0.0051 | 0.0015 | 0.0008 | 0.0009 | 0.0020 |
| 0.63 to 1.27 | 0.0442 | 0.0141 | 0.0070 | 0.0077 | 0.0154 |
| 1.27 to 1.90 | 0.0703 | 0.0228 | 0.0087 | 0.0137 | 0.0251 |
| 1.90 to 2.53 | 0.1215 | 0.0481 | 0.0163 | 0.0167 | 0.0405 |
| 2.53 to 3.16 | 0.1647 | 0.0817 | 0.0221 | 0.0186 | 0.0424 |
| 3.16 to 3.80 | 0.1685 | 0.0982 | 0.0218 | 0.0202 | 0.0283 |
| 3.80 to 4.43 | 0.1642 | 0.1068 | 0.0185 | 0.0159 | 0.0231 |
| 4.43 to 5.06 | 0.1790 | 0.1195 | 0.0168 | 0.0197 | 0.0230 |
| 5.06 to 5.69 | 0.1399 | 0.0950 | 0.0135 | 0.0140 | 0.0174 |
| 5.69 to 6.33 | 0.1528 | 0.1130 | 0.0144 | 0.0123 | 0.0131 |
| 6.33 to 6.96 | 0.1592 | 0.1290 | 0.0078 | 0.0063 | 0.0161 |
| 6.96 to 7.59 | 0.1560 | 0.1337 | 0.0043 | 0.0043 | 0.0137 |
| 7.59 to 8.23 | 0.1233 | 0.1090 | 0.0022 | 0.0022 | 0.0100 |
| 8.23 to 8.86 | 0.1299 | 0.1141 | 0.0024 | 0.0029 | 0.0106 |
| 8.86 to 9.49 | 0.1381 | 0.1230 | 0.0029 | 0.0026 | 0.0096 |
| 9.49 to 10.12 | 0.1314 | 0.1189 | 0.0027 | 0.0026 | 0.0072 |
| 10.12 to 10.76 | 0.1209 | 0.1109 | 0.0020 | 0.0030 | 0.0050 |
| 10.76 to 11.39 | 0.0558 | 0.0526 | 0.0007 | 0.0008 | 0.0016 |
| 11.39 to 12.02 | 0.0743 | 0.0724 | 0.0004 | 0.0002 | 0.0013 |
| 12.02 to 12.65 | 0.0983 | 0.0943 | 0.0004 | 0.0004 | 0.0032 |
| 12.65 to 13.29 | 0.1370 | 0.1314 | 0.0002 | 0.0003 | 0.0050 |
| 13.29 to 13.92 | 0.1074 | 0.1015 | 0.0001 | 0.0002 | 0.0057 |
| 13.92 to 14.55 | 0.0908 | 0.0859 | 0.0001 | 0.0001 | 0.0047 |
| 14.55 to 15.18 | 0.0455 | 0.0432 | 0.0000 | 0.0001 | 0.0022 |
| 15.18 to 15.82 | 0.0050 | 0.0046 | 0.0000 | 0.0000 | 0.0003 |
| 15.82 to 16.45 | 0.0355 | 0.0336 | 0.0001 | 0.0001 | 0.0017 |
| 16.45 to 17.08 | 0.0436 | 0.0406 | 0.0001 | 0.0001 | 0.0027 |
| 17.08 to 17.72 | 0.0265 | 0.0248 | 0.0001 | 0.0001 | 0.0015 |
| 17.72 to 18.35 | 0.0291 | 0.0287 | 0.0001 | 0.0001 | 0.0002 |
| 18.35 to 18.98 | 0.0820 | 0.0802 | 0.0004 | 0.0005 | 0.0010 |

#### Heat capacity and entropy

With x = hν/kT, a mode adds k·x²eˣ/(eˣ − 1)² to the heat capacity, k[x/(eˣ − 1) − ln(1 − e⁻ˣ)] to the entropy, and hν/2 + kT ln(1 − e⁻ˣ) to the free energy. These are averaged over the mesh, and given per atom. The mean square frequency is 87.55 THz², which corresponds to a Debye temperature of (h/k)·√(5⟨ν²⟩/3) = 580 K.

| T (K) | Free energy (meV) | Energy (meV) | Entropy (k) | Cv (k) | Cv (J/(g K)) |
| --- | --- | --- | --- | --- | --- |
| 0 | 50.82 | 50.82 | 0.0000 | 0.0000 | 0.0000 |
| 30 | 50.75 | 50.98 | 0.0904 | 0.2049 | 0.0332 |
| 40 | 50.64 | 51.22 | 0.1689 | 0.3513 | 0.0570 |
| 50 | 50.45 | 51.59 | 0.2641 | 0.5084 | 0.0824 |
| 75 | 49.59 | 53.11 | 0.5448 | 0.8988 | 0.1458 |
| 100 | 48.09 | 55.44 | 0.8527 | 1.2503 | 0.2028 |
| 125 | 45.91 | 58.46 | 1.1648 | 1.5490 | 0.2512 |
| 150 | 43.07 | 62.07 | 1.4697 | 1.7948 | 0.2911 |
| 200 | 35.49 | 70.63 | 2.0390 | 2.1540 | 0.3493 |
| 250 | 25.59 | 80.45 | 2.5465 | 2.3870 | 0.3871 |
| 300 | 13.63 | 91.09 | 2.9962 | 2.5410 | 0.4121 |
| 350 | −0.16 | 102.28 | 3.3963 | 2.6459 | 0.4291 |
| 400 | −15.57 | 113.85 | 3.7547 | 2.7198 | 0.4411 |
| 450 | −32.46 | 125.69 | 4.0783 | 2.7734 | 0.4498 |
| 500 | −50.68 | 137.73 | 4.3727 | 2.8133 | 0.4563 |
| 600 | −90.65 | 162.22 | 4.8908 | 2.8673 | 0.4650 |
| 700 | −134.76 | 187.09 | 5.3355 | 2.9012 | 0.4705 |
| 800 | −182.45 | 212.19 | 5.7245 | 2.9236 | 0.4742 |
| 900 | −233.29 | 237.46 | 6.0698 | 2.9393 | 0.4767 |
| 1000 | −286.96 | 262.84 | 6.3801 | 2.9506 | 0.4785 |

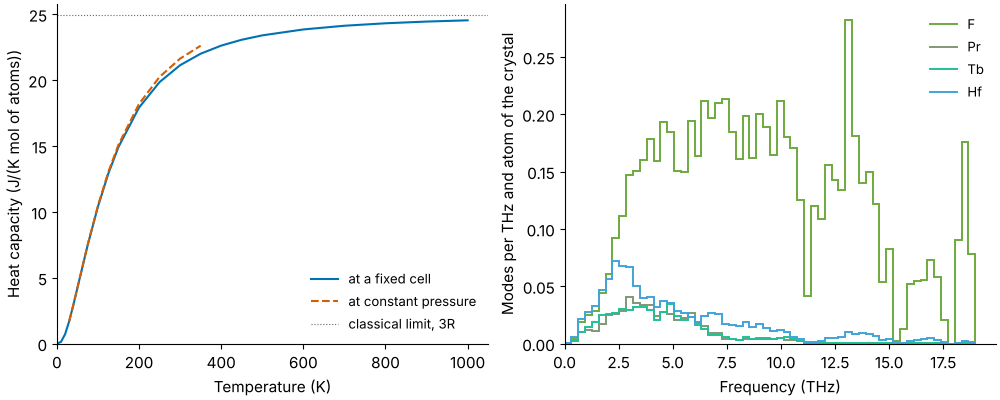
The lattice's heat capacity in S48 (left), and the density of the phonons from which it comes, divided among the elements by their shares of each mode's kinetic energy (right). The curve at constant pressure ends before the strain from warming passes 1.7% in the mean or 3% in one direction.

#### Stiffness

The cell was strained by ±0.6% in each of the six Voigt directions, with shears as engineering strains, and its atoms were relaxed each time. x, y and z are the Cartesian axes in which the conventional cell's unit vectors are a = (1.000, 0.000, 0.000), b = (0.203, 0.979, 0.000), c = (0.213, 0.179, 0.960). Stresses are in GPa, and positive in tension.

| Strain | xx | yy | zz | yz | xz | xy | Energy (meV/atom) | Largest shift (Å) |
| --- | --- | --- | --- | --- | --- | --- | --- | --- |
| +xx | 0.139 | 0.181 | 0.117 | 0.041 | 0.013 | −0.031 | 0.040 | 0.031 |
| −xx | −0.157 | −0.198 | −0.137 | −0.042 | −0.013 | 0.028 | 0.038 | 0.030 |
| +yy | 0.175 | 0.725 | 0.320 | 0.165 | −0.046 | 0.003 | 0.180 | 0.025 |
| −yy | −0.203 | −0.767 | −0.349 | −0.154 | 0.045 | 0.002 | 0.187 | 0.025 |
| +zz | 0.119 | 0.326 | 0.606 | −0.015 | −0.033 | 0.000 | 0.150 | 0.023 |
| −zz | −0.134 | −0.343 | −0.615 | 0.027 | 0.033 | 0.000 | 0.156 | 0.023 |
| +yz | 0.039 | 0.156 | −0.023 | 0.382 | 0.002 | −0.041 | 0.099 | 0.021 |
| −yz | −0.043 | −0.163 | 0.019 | −0.382 | −0.001 | 0.042 | 0.099 | 0.021 |
| +xz | 0.013 | −0.045 | −0.034 | 0.003 | 0.328 | −0.150 | 0.086 | 0.016 |
| −xz | −0.012 | 0.046 | 0.031 | 0.000 | −0.330 | 0.151 | 0.086 | 0.016 |
| +xy | −0.029 | 0.000 | −0.001 | −0.040 | −0.150 | 0.221 | 0.059 | 0.010 |
| −xy | 0.029 | −0.001 | −0.001 | 0.043 | 0.150 | −0.220 | 0.059 | 0.010 |

Each column of the stiffness is the difference between two such stresses over 0.012. So C₁₁ = (0.139 − (−0.157))/0.012 = 24.7 GPa. Making the matrix symmetric and giving it the relaxed structure's symmetry changes no entry by more than 0.1 GPa.

| C (GPa) | xx | yy | zz | yz | xz | xy |
| --- | --- | --- | --- | --- | --- | --- |
| xx | 24.7 | 31.5 | 21.1 | 6.9 | 2.2 | −4.9 |
| yy | 31.5 | 124.3 | 55.7 | 26.6 | −7.6 | 0.1 |
| zz | 21.1 | 55.7 | 101.8 | −3.5 | −5.5 | 0.0 |
| yz | 6.9 | 26.6 | −3.5 | 63.6 | 0.2 | −6.9 |
| xz | 2.2 | −7.6 | −5.5 | 0.2 | 54.9 | −25.0 |
| xy | −4.9 | 0.1 | 0.0 | −6.9 | −25.0 | 36.8 |

Its least eigenvalue is 14.1 GPa, so it resists every strain. Its inverse is the compliance S, and one over the sum of S's upper left nine entries is the static bulk modulus under even pressure, 22.9 GPa.

#### Grüneisen parameters

The force constants were calculated again in each of the twelve strained cells. A mode with eigenvector e and angular frequency ω then has γᵢ = −⟨e|∂D/∂εᵢ|e⟩/(2ω²) = −∂ln ω/∂εᵢ, where D is the dynamical matrix, and its volume parameter is the mean of γ along x, y and z. The optical modes at Γ are these. Modes within 0.005 THz share their mean. No separate long-range electric term is added to the phonons, so the splitting of longitudinal from transverse optical modes is missing at Γ and rough near it.

| Mode | THz | Mostly | γ xx | γ yy | γ zz | γ volume |
| --- | --- | --- | --- | --- | --- | --- |
| 4 | 1.50 | Hf 39% | 0.24 | 2.84 | 1.94 | 1.67 |
| 5 | 1.91 | F 41% | 1.97 | 1.01 | 0.54 | 1.18 |
| 6 | 1.96 | F 43% | 2.64 | −0.62 | 1.17 | 1.06 |
| 7 | 2.23 | F 44% | 1.07 | 0.19 | −0.07 | 0.40 |
| 8 | 2.31 | F 59% | 1.47 | −0.17 | 0.41 | 0.57 |
| 9 | 2.48 | F 54% | 0.62 | −0.65 | 0.00 | −0.01 |
| 10 | 2.55 | F 48% | 0.34 | 0.55 | 1.36 | 0.75 |
| 11 | 2.73 | F 60% | 2.77 | 1.74 | 2.19 | 2.23 |
| 12 | 2.90 | F 56% | 2.14 | 0.04 | 0.71 | 0.97 |
| 13 | 2.94 | F 54% | 2.10 | 0.47 | 0.77 | 1.11 |
| 14 | 2.95 | F 47% | 2.06 | 1.18 | 1.33 | 1.53 |
| 15 | 3.21 | F 67% | 2.46 | 0.67 | 0.76 | 1.30 |
| 16 | 3.37 | F 47% | 1.07 | 0.99 | 0.66 | 0.91 |
| 17 | 3.44 | F 52% | 2.00 | 0.45 | 1.25 | 1.23 |
| 18 | 3.51 | F 73% | 2.55 | 0.55 | 1.18 | 1.43 |
| 19 | 3.58 | F 60% | 1.66 | 0.87 | 0.94 | 1.15 |
| 20 | 3.67 | F 72% | 2.91 | 0.90 | 1.07 | 1.62 |
| 21 | 3.80 | F 56% | 1.47 | 1.61 | 1.32 | 1.47 |
| 22 | 3.85 | F 60% | 2.39 | 0.98 | 1.00 | 1.46 |
| 23 | 3.95 | F 58% | 1.87 | 0.57 | 0.97 | 1.13 |
| 24 | 4.02 | F 60% | 2.04 | 0.45 | 0.64 | 1.04 |
| 25 | 4.15 | F 56% | 1.59 | 0.64 | 1.19 | 1.14 |
| 26 | 4.24 | F 76% | 1.79 | 1.18 | 0.95 | 1.31 |
| 27 | 4.36 | F 62% | 1.16 | 0.48 | 0.43 | 0.69 |
| 28 | 4.45 | F 69% | 1.80 | 1.53 | 1.45 | 1.59 |
| 29 | 4.48 | F 66% | 1.68 | 0.85 | 0.98 | 1.17 |
| 30 | 4.52 | F 71% | 1.66 | 0.74 | 0.64 | 1.01 |
| 31 | 4.62 | F 69% | 1.80 | 1.99 | 1.51 | 1.77 |
| 32 | 4.77 | F 60% | 0.82 | 1.03 | 0.78 | 0.88 |
| 33 | 4.90 | F 63% | 1.12 | 1.38 | 0.96 | 1.15 |
| 34 | 5.02 | F 57% | 0.41 | 0.80 | 0.96 | 0.73 |
| 35 | 5.24 | F 61% | 1.00 | 0.90 | 0.82 | 0.90 |
| 36 | 5.29 | F 70% | 0.88 | 1.41 | 0.64 | 0.98 |
| 37 | 5.54 | F 72% | 0.54 | 0.87 | 1.05 | 0.82 |
| 38 | 5.58 | F 71% | 0.12 | 0.80 | 0.70 | 0.54 |
| 39 | 5.66 | F 64% | 0.18 | 0.12 | 0.27 | 0.19 |
| 40 | 5.76 | F 81% | 0.40 | 0.03 | 0.58 | 0.34 |
| 41 | 5.88 | F 63% | 1.20 | 1.24 | 1.30 | 1.25 |
| 42 | 5.95 | F 73% | 0.25 | 0.34 | 0.48 | 0.36 |
| 43 | 6.05 | F 57% | 0.47 | 0.67 | 0.76 | 0.63 |
| 44 | 6.20 | F 82% | 0.18 | 1.20 | 0.83 | 0.74 |
| 45 | 6.32 | F 76% | 0.24 | 0.85 | 0.47 | 0.52 |
| 46 | 6.48 | F 68% | 0.53 | 0.59 | 0.42 | 0.51 |
| 47 | 6.58 | F 67% | 0.05 | 1.21 | 0.90 | 0.72 |
| 48 | 6.67 | F 80% | 0.39 | 0.52 | 0.47 | 0.46 |
| 49 | 6.78 | F 77% | 0.25 | 0.54 | 0.52 | 0.44 |
| 50 | 6.87 | F 80% | 0.36 | 0.54 | 0.89 | 0.60 |
| 51 | 7.07 | F 92% | 0.73 | 1.86 | 1.19 | 1.26 |
| 52 | 7.12 | F 84% | 0.14 | 1.11 | 0.56 | 0.60 |
| 53 | 7.22 | F 90% | 0.61 | 0.73 | 0.61 | 0.65 |
| 54 | 7.32 | F 85% | 0.86 | 1.11 | 1.36 | 1.11 |
| 55 | 7.49 | F 86% | 0.81 | 0.88 | 0.71 | 0.80 |
| 56 | 7.58 | F 94% | 0.45 | 0.10 | −0.02 | 0.18 |
| 57 | 7.68 | F 84% | 0.95 | 0.65 | 0.64 | 0.75 |
| 58 | 7.88 | F 96% | 0.83 | 0.31 | 0.38 | 0.51 |
| 59 | 7.96 | F 80% | 0.49 | 0.66 | 0.60 | 0.58 |
| 60 | 8.05 | F 89% | 0.73 | 0.87 | 0.91 | 0.83 |
| 61 | 8.16 | F 85% | 0.44 | 0.90 | 0.84 | 0.73 |
| 62 | 8.28 | F 92% | 1.36 | 0.69 | 0.56 | 0.87 |
| 63 | 8.57 | F 84% | 0.71 | 0.79 | 0.91 | 0.81 |
| 64 | 8.62 | F 94% | 1.23 | 0.58 | 1.01 | 0.94 |
| 65 | 8.96 | F 88% | 0.53 | 0.53 | 0.85 | 0.64 |
| 66 | 8.98 | F 92% | 0.89 | 0.49 | 0.60 | 0.66 |
| 67 | 9.13 | F 80% | 0.43 | 0.94 | 0.81 | 0.73 |
| 68 | 9.27 | F 96% | 1.03 | 0.24 | 0.47 | 0.58 |
| 69 | 9.49 | F 91% | 0.54 | 0.44 | 0.40 | 0.46 |
| 70 | 9.53 | F 91% | 0.82 | 0.64 | 0.70 | 0.72 |
| 71 | 9.63 | F 96% | 0.74 | 0.82 | 0.87 | 0.81 |
| 72 | 9.97 | F 97% | 0.57 | 0.49 | 0.53 | 0.53 |
| 73 | 10.07 | F 86% | 0.51 | 0.68 | 0.71 | 0.63 |
| 74 | 10.17 | F 94% | 0.73 | 0.35 | 0.63 | 0.57 |
| 75 | 10.35 | F 91% | 0.66 | 0.57 | 0.53 | 0.59 |
| 76 | 10.43 | F 92% | 0.73 | 0.83 | 0.97 | 0.84 |
| 77 | 10.45 | F 93% | 0.68 | 0.63 | 0.89 | 0.73 |
| 78 | 10.65 | F 94% | 0.48 | 0.53 | 0.51 | 0.51 |
| 79 | 10.70 | F 94% | 0.36 | 0.57 | 0.58 | 0.51 |
| 80 | 10.83 | F 94% | 0.47 | 0.85 | 0.60 | 0.64 |
| 81 | 11.38 | F 99% | −0.34 | 0.81 | 0.37 | 0.28 |
| 82 | 11.58 | F 99% | −0.16 | 0.67 | 0.51 | 0.34 |
| 83 | 11.88 | F 99% | −0.31 | 0.75 | 0.38 | 0.27 |
| 84 | 12.02 | F 98% | −0.29 | 0.48 | 0.42 | 0.20 |
| 85 | 12.16 | F 96% | −0.41 | 0.52 | 0.63 | 0.25 |
| 86 | 12.56 | F 96% | 0.10 | 1.11 | 0.76 | 0.65 |
| 87 | 12.78 | F 95% | 0.49 | 1.23 | 1.31 | 1.01 |
| 88 | 12.95 | F 96% | 0.06 | 1.14 | 0.74 | 0.64 |
| 89 | 13.06 | F 97% | 0.30 | 1.24 | 1.11 | 0.89 |
| 90 | 13.13 | F 97% | 0.48 | 1.08 | 0.67 | 0.75 |
| 91 | 13.17 | F 98% | 0.10 | 0.94 | 0.75 | 0.60 |
| 92 | 13.21 | F 97% | 0.37 | 1.26 | 0.76 | 0.80 |
| 93 | 13.38 | F 97% | 0.45 | 1.22 | 0.66 | 0.78 |
| 94 | 13.57 | F 95% | −0.01 | 1.06 | 0.67 | 0.57 |
| 95 | 13.74 | F 96% | 0.25 | 0.89 | 1.30 | 0.81 |
| 96 | 13.77 | F 93% | 0.11 | 1.04 | 0.85 | 0.67 |
| 97 | 13.96 | F 93% | 0.24 | 1.20 | 1.03 | 0.83 |
| 98 | 14.10 | F 94% | 0.51 | 1.25 | 1.03 | 0.93 |
| 99 | 14.65 | F 94% | 0.55 | 1.11 | 0.86 | 0.84 |
| 100 | 14.75 | F 96% | 0.55 | 0.96 | 0.88 | 0.80 |
| 101 | 15.08 | F 94% | 0.41 | 1.08 | 0.70 | 0.73 |
| 102 | 16.57 | F 96% | 0.26 | 0.79 | 0.66 | 0.57 |
| 103 | 17.07 | F 92% | 0.19 | 0.88 | 0.50 | 0.52 |
| 104 | 17.27 | F 93% | 0.07 | 0.77 | 0.49 | 0.44 |
| 105 | 18.24 | F 99% | 0.21 | 0.68 | 0.51 | 0.47 |
| 106 | 18.68 | F 98% | 0.10 | 0.59 | 0.50 | 0.40 |
| 107 | 18.83 | F 96% | 0.36 | 0.66 | 0.47 | 0.50 |
| 108 | 18.97 | F 96% | 0.32 | 0.74 | 0.73 | 0.60 |

Over the whole mesh, with the branches numbered by frequency at each wave vector:

| Branch | Range (THz) | Mean γ | Its standard deviation | Heat capacity at 300 K (k) | Mostly |
| --- | --- | --- | --- | --- | --- |
| 1 | 0.10 to 1.20 | 0.10 | 1.65 | 0.998 | Hf 34% |
| 2 | 0.36 to 1.54 | 0.50 | 1.81 | 0.997 | Hf 35% |
| 3 | 0.46 to 1.74 | 0.31 | 1.52 | 0.995 | Hf 37% |
| 4 | 1.36 to 1.94 | 0.54 | 1.07 | 0.994 | Hf 36% |
| 5 | 1.48 to 2.11 | 1.23 | 0.80 | 0.992 | F 35% |
| 6 | 1.78 to 2.34 | 0.93 | 0.64 | 0.991 | F 36% |
| 7 | 2.02 to 2.42 | 0.65 | 0.53 | 0.989 | F 39% |
| 8 | 2.19 to 2.55 | 0.83 | 0.42 | 0.988 | F 43% |
| 9 | 2.29 to 2.71 | 1.08 | 0.48 | 0.987 | F 45% |
| 10 | 2.35 to 2.77 | 1.08 | 0.42 | 0.985 | F 47% |
| 11 | 2.52 to 2.91 | 1.10 | 0.43 | 0.984 | F 48% |
| 12 | 2.68 to 3.02 | 0.93 | 0.44 | 0.983 | F 49% |
| 13 | 2.80 to 3.12 | 0.87 | 0.43 | 0.982 | F 52% |
| 14 | 2.93 to 3.17 | 0.91 | 0.36 | 0.980 | F 53% |
| 15 | 3.05 to 3.26 | 0.96 | 0.36 | 0.979 | F 55% |
| 16 | 3.16 to 3.36 | 1.08 | 0.36 | 0.978 | F 55% |
| 17 | 3.27 to 3.45 | 1.06 | 0.33 | 0.976 | F 56% |
| 18 | 3.39 to 3.55 | 1.21 | 0.35 | 0.975 | F 58% |
| 19 | 3.48 to 3.64 | 1.21 | 0.31 | 0.973 | F 60% |
| 20 | 3.56 to 3.75 | 1.15 | 0.35 | 0.972 | F 60% |
| 21 | 3.65 to 3.88 | 1.12 | 0.29 | 0.970 | F 62% |
| 22 | 3.77 to 3.99 | 1.04 | 0.27 | 0.968 | F 61% |
| 23 | 3.86 to 4.10 | 1.01 | 0.29 | 0.967 | F 64% |
| 24 | 3.97 to 4.18 | 1.01 | 0.32 | 0.965 | F 64% |
| 25 | 4.05 to 4.35 | 1.01 | 0.31 | 0.963 | F 69% |
| 26 | 4.14 to 4.42 | 1.03 | 0.31 | 0.962 | F 67% |
| 27 | 4.27 to 4.55 | 0.91 | 0.22 | 0.959 | F 67% |
| 28 | 4.39 to 4.64 | 1.01 | 0.19 | 0.957 | F 66% |
| 29 | 4.48 to 4.72 | 1.04 | 0.22 | 0.956 | F 69% |
| 30 | 4.57 to 4.81 | 1.12 | 0.21 | 0.954 | F 66% |
| 31 | 4.63 to 4.92 | 1.04 | 0.20 | 0.952 | F 67% |
| 32 | 4.76 to 5.01 | 1.00 | 0.21 | 0.950 | F 66% |
| 33 | 4.84 to 5.15 | 0.95 | 0.20 | 0.948 | F 65% |
| 34 | 4.97 to 5.28 | 0.86 | 0.21 | 0.946 | F 66% |
| 35 | 5.11 to 5.39 | 0.86 | 0.19 | 0.943 | F 71% |
| 36 | 5.24 to 5.51 | 0.74 | 0.17 | 0.941 | F 68% |
| 37 | 5.40 to 5.63 | 0.60 | 0.18 | 0.938 | F 66% |
| 38 | 5.52 to 5.71 | 0.65 | 0.26 | 0.935 | F 69% |
| 39 | 5.66 to 5.84 | 0.69 | 0.21 | 0.933 | F 71% |
| 40 | 5.76 to 5.96 | 0.74 | 0.20 | 0.930 | F 72% |
| 41 | 5.82 to 6.07 | 0.81 | 0.19 | 0.928 | F 75% |
| 42 | 5.95 to 6.19 | 0.79 | 0.18 | 0.925 | F 73% |
| 43 | 6.06 to 6.28 | 0.91 | 0.24 | 0.922 | F 75% |
| 44 | 6.17 to 6.42 | 0.80 | 0.21 | 0.919 | F 79% |
| 45 | 6.31 to 6.53 | 0.71 | 0.21 | 0.917 | F 80% |
| 46 | 6.41 to 6.61 | 0.65 | 0.19 | 0.914 | F 81% |
| 47 | 6.54 to 6.71 | 0.69 | 0.21 | 0.911 | F 81% |
| 48 | 6.64 to 6.81 | 0.62 | 0.17 | 0.908 | F 81% |
| 49 | 6.76 to 6.92 | 0.66 | 0.17 | 0.906 | F 82% |
| 50 | 6.83 to 7.10 | 0.75 | 0.22 | 0.902 | F 83% |
| 51 | 6.96 to 7.18 | 0.76 | 0.22 | 0.899 | F 82% |
| 52 | 7.09 to 7.36 | 0.70 | 0.33 | 0.896 | F 84% |
| 53 | 7.21 to 7.43 | 0.57 | 0.38 | 0.894 | F 88% |
| 54 | 7.29 to 7.55 | 0.61 | 0.27 | 0.890 | F 88% |
| 55 | 7.37 to 7.68 | 0.50 | 0.16 | 0.887 | F 88% |
| 56 | 7.52 to 7.79 | 0.48 | 0.14 | 0.884 | F 90% |
| 57 | 7.69 to 7.89 | 0.58 | 0.09 | 0.879 | F 88% |
| 58 | 7.83 to 8.05 | 0.54 | 0.12 | 0.876 | F 88% |
| 59 | 7.96 to 8.24 | 0.65 | 0.11 | 0.871 | F 88% |
| 60 | 8.05 to 8.32 | 0.61 | 0.11 | 0.867 | F 88% |
| 61 | 8.18 to 8.48 | 0.64 | 0.13 | 0.864 | F 87% |
| 62 | 8.28 to 8.59 | 0.65 | 0.13 | 0.860 | F 87% |
| 63 | 8.52 to 8.73 | 0.67 | 0.11 | 0.855 | F 88% |
| 64 | 8.62 to 8.86 | 0.65 | 0.11 | 0.852 | F 89% |
| 65 | 8.82 to 9.02 | 0.68 | 0.09 | 0.846 | F 89% |
| 66 | 8.93 to 9.14 | 0.71 | 0.08 | 0.842 | F 89% |
| 67 | 9.07 to 9.27 | 0.68 | 0.08 | 0.839 | F 88% |
| 68 | 9.17 to 9.35 | 0.61 | 0.08 | 0.835 | F 89% |
| 69 | 9.31 to 9.53 | 0.64 | 0.07 | 0.831 | F 90% |
| 70 | 9.45 to 9.65 | 0.64 | 0.06 | 0.826 | F 90% |
| 71 | 9.59 to 9.88 | 0.60 | 0.07 | 0.821 | F 90% |
| 72 | 9.75 to 9.97 | 0.62 | 0.06 | 0.816 | F 91% |
| 73 | 9.84 to 10.13 | 0.57 | 0.05 | 0.813 | F 90% |
| 74 | 9.98 to 10.24 | 0.67 | 0.09 | 0.808 | F 92% |
| 75 | 10.07 to 10.37 | 0.72 | 0.07 | 0.804 | F 92% |
| 76 | 10.19 to 10.44 | 0.73 | 0.05 | 0.801 | F 90% |
| 77 | 10.44 to 10.57 | 0.71 | 0.04 | 0.795 | F 93% |
| 78 | 10.56 to 10.72 | 0.67 | 0.07 | 0.790 | F 92% |
| 79 | 10.71 to 11.04 | 0.68 | 0.10 | 0.782 | F 95% |
| 80 | 10.85 to 11.25 | 0.71 | 0.08 | 0.776 | F 94% |
| 81 | 11.37 to 11.48 | 0.49 | 0.12 | 0.762 | F 98% |
| 82 | 11.57 to 11.96 | 0.19 | 0.09 | 0.751 | F 97% |
| 83 | 11.83 to 12.11 | 0.33 | 0.05 | 0.744 | F 97% |
| 84 | 12.02 to 12.26 | 0.23 | 0.07 | 0.737 | F 96% |
| 85 | 12.17 to 12.47 | 0.31 | 0.09 | 0.731 | F 96% |
| 86 | 12.47 to 12.61 | 0.57 | 0.06 | 0.723 | F 96% |
| 87 | 12.53 to 12.87 | 0.70 | 0.21 | 0.716 | F 96% |
| 88 | 12.76 to 13.01 | 0.63 | 0.06 | 0.710 | F 96% |
| 89 | 13.01 to 13.12 | 0.81 | 0.12 | 0.704 | F 96% |
| 90 | 13.13 to 13.21 | 0.65 | 0.11 | 0.700 | F 96% |
| 91 | 13.18 to 13.31 | 0.68 | 0.11 | 0.698 | F 96% |
| 92 | 13.22 to 13.37 | 0.76 | 0.10 | 0.695 | F 95% |
| 93 | 13.36 to 13.53 | 0.82 | 0.08 | 0.690 | F 95% |
| 94 | 13.53 to 13.75 | 0.71 | 0.10 | 0.683 | F 94% |
| 95 | 13.75 to 13.91 | 0.86 | 0.07 | 0.675 | F 93% |
| 96 | 13.84 to 14.17 | 0.85 | 0.09 | 0.668 | F 94% |
| 97 | 13.99 to 14.31 | 0.89 | 0.07 | 0.663 | F 95% |
| 98 | 14.11 to 14.62 | 0.79 | 0.07 | 0.654 | F 95% |
| 99 | 14.42 to 14.74 | 0.81 | 0.03 | 0.648 | F 95% |
| 100 | 14.76 to 15.07 | 0.82 | 0.08 | 0.633 | F 95% |
| 101 | 15.08 to 16.38 | 0.47 | 0.16 | 0.596 | F 94% |
| 102 | 16.07 to 16.91 | 0.56 | 0.07 | 0.578 | F 94% |
| 103 | 16.46 to 17.19 | 0.54 | 0.06 | 0.563 | F 93% |
| 104 | 16.92 to 17.61 | 0.58 | 0.09 | 0.549 | F 94% |
| 105 | 18.19 to 18.54 | 0.45 | 0.02 | 0.512 | F 99% |
| 106 | 18.24 to 18.68 | 0.44 | 0.03 | 0.507 | F 98% |
| 107 | 18.35 to 18.82 | 0.45 | 0.02 | 0.504 | F 98% |
| 108 | 18.56 to 18.98 | 0.65 | 0.02 | 0.496 | F 98% |

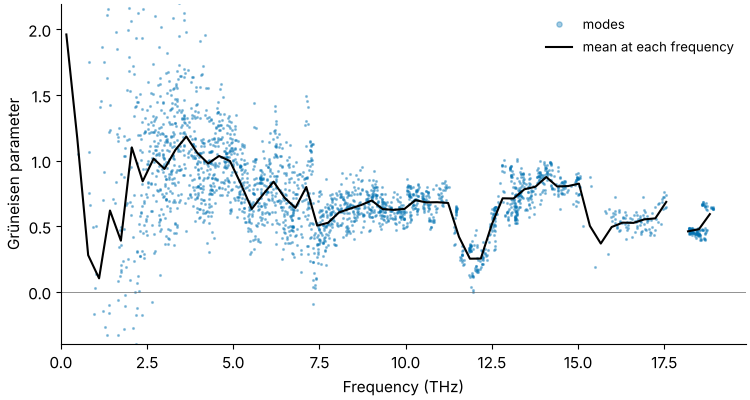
The volume Grüneisen parameters of 2,500 modes of S48 picked at random from the mesh, of which 31 lie outside the plot. A positive one softens as the crystal swells. Modes with a negative one hold 2.2% of the heat capacity at 300 K.

#### Expansion to first order

Warming at a fixed cell builds up a thermal pressure, positive in compression, whose slope with temperature is Σ c·γᵢ/V over the modes, where c is a mode's heat capacity. Letting the cell yield turns that into α = S·Σ c·γ/V. At 300 K, Cv = 2.5410 k per atom and V = 13.139 Å³ per atom, so Cv/V = 2.6700 MPa/K.

| Direction | γ, weighted by heat capacity | Thermal pressure's slope (MPa/K) | α (10⁻⁶/K) |
| --- | --- | --- | --- |
| xx | 0.806 | 2.153 | 101.34 |
| yy | 0.757 | 2.022 | −7.17 |
| zz | 0.703 | 1.878 | 0.99 |
| yz | −0.139 | −0.370 | −12.27 |
| xz | 0.006 | 0.017 | 1.65 |
| xy | 0.015 | 0.041 | 13.48 |

The first three add up to a volume coefficient of 95.2×10⁻⁶/K, and the shears are engineering strains. The tensor's principal values are −10.8, 4.2, 101.8×10⁻⁶/K. Zero-point motion alone swells the static cell by 1.39% in volume. The heat capacity at constant pressure adds T·V·α·C·α, which is 0.0601 k per atom at 300 K.

| T (K) | γ = αBV/Cv | α along a (10⁻⁶/K) | along b | along c | α volume | Volume over the static one (%) | Cp (J/(K mol of atoms)) |
| --- | --- | --- | --- | --- | --- | --- | --- |
| 30 | 1.257 | 14.65 | −0.34 | −0.46 | 11.84 | 1.399 | 1.704 |
| 40 | 1.296 | 25.49 | −0.77 | −0.74 | 20.93 | 1.416 | 2.924 |
| 50 | 1.283 | 36.16 | −1.21 | −0.85 | 30.00 | 1.441 | 4.236 |
| 75 | 1.183 | 57.63 | −1.98 | −0.54 | 48.88 | 1.541 | 7.508 |
| 100 | 1.084 | 72.01 | −2.22 | 0.16 | 62.30 | 1.681 | 10.470 |
| 125 | 1.008 | 81.49 | −2.10 | 0.92 | 71.77 | 1.849 | 13.001 |
| 150 | 0.952 | 87.82 | −1.79 | 1.63 | 78.54 | 2.038 | 15.097 |
| 200 | 0.880 | 95.23 | −1.08 | 2.75 | 87.16 | 2.454 | 18.192 |
| 250 | 0.839 | 99.10 | −0.48 | 3.51 | 92.11 | 2.903 | 20.238 |
| 300 | 0.815 | 101.34 | −0.04 | 4.03 | 95.16 | 3.372 | 21.627 |
| 350 | 0.799 | 102.74 | 0.28 | 4.39 | 97.15 | 3.853 | 22.607 |

Under 30 K the mesh is too coarse for the few modes that count. By 400 K the strain from warming has passed 1.7% in the mean or 3% in one direction, and a theory of first order gives no value.

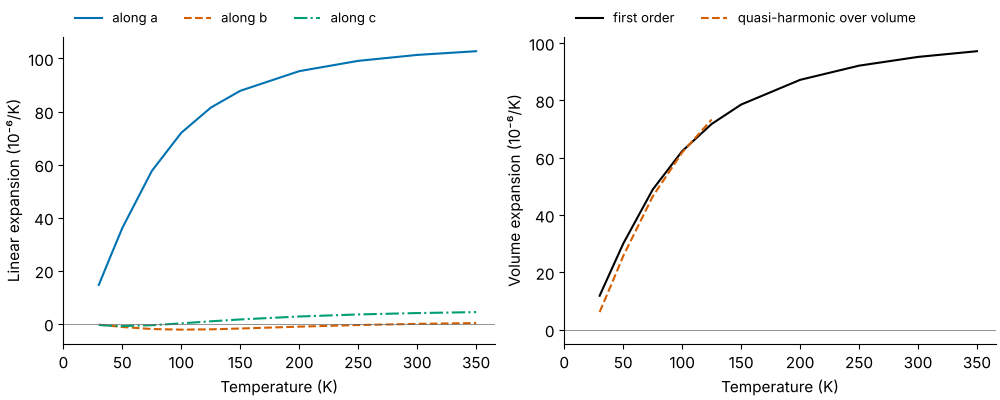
The coefficients of thermal expansion of S48, along the conventional cell's axes to first order (left) and of its volume (right). The first-order curves end before the strain from warming passes 1.7% in the mean or 3% in one direction. The quasi-harmonic curve ends where its least free energy leaves the volumes in the fit, or at 1,000 K.

#### The quasi-harmonic approximation over volume

At each of these volumes the cell's shape and the atoms were relaxed in the static potential, and the phonons were calculated again. Energies are in meV per atom, the static one being measured from the static minimum.

| Change (%) | Volume (Å³/atom) | Static energy | Static pressure (GPa) | Lowest mode (THz) | Mean (THz) | Phonons' free energy at 0 K | 300 K | 600 K | 900 K | In the fit |
| --- | --- | --- | --- | --- | --- | --- | --- | --- | --- | --- |
| −3.5 | 12.679 | 1.53 | 1.216 | 0.14 | 8.363 | 51.88 | 16.05 | −86.14 | −226.62 | yes |
| −2.0 | 12.876 | 0.45 | 0.582 | 0.14 | 8.282 | 51.38 | 14.96 | −88.17 | −229.62 | yes |
| −1.0 | 13.008 | 0.10 | 0.265 | 0.12 | 8.236 | 51.09 | 14.29 | −89.42 | −231.47 | yes |
| 0.0 | 13.139 | 0.00 | 0.000 | 0.10 | 8.192 | 50.82 | 13.65 | −90.62 | −233.24 | yes |
| 1.0 | 13.271 | 0.09 | −0.199 | 0.08 | 8.153 | 50.58 | 13.07 | −91.71 | −234.86 | yes |
| 2.0 | 13.402 | 0.31 | −0.349 | 0.05 | 8.120 | 50.38 | 12.62 | −92.55 | −236.10 | yes |
| 3.5 | 13.599 | 0.86 | −0.536 | 0.05i | 8.071 | 50.07 | 11.81 | −94.09 | −238.38 | no |
| 5.0 | 13.796 | 1.62 | −0.714 | 0.10i | 8.027 | 49.80 | 11.16 | −95.30 | −240.18 | no |
| 7.0 | 14.059 | 2.88 | −0.645 | 0.18i | 7.980 | 49.51 | 10.30 | −96.96 | −242.65 | no |
| 9.5 | 14.387 | 4.28 | −0.755 | 0.03i | 7.924 | 49.16 | 9.58 | −98.32 | −244.67 | no |

Modes that are imaginary or under 0.1 THz are left out of the sums, and take their entropy with them. So the fit uses the longest run of volumes round the static one in which a real lowest mode keeps a third of its frequency, the share that is left out changes by under 0.05%, the cell relaxed, and the results lie on smooth curves.

The static energy is fitted by a third-order Birch–Murnaghan curve, which gives the calculated pressures within 0.01 GPa, and the phonons' free energy by a parabola, which misses it at 300 K by at most 0.032 meV per atom. Their sum F is least at the equilibrium volume. There B = V·∂²F/∂V², α = (∂s/∂V)/B with s the entropy, and Cp = Cv + T·V·B·α².

| T (K) | Volume (Å³/atom) | B (GPa) | α volume (10⁻⁶/K) | The same to first order | Cp (J/(K mol of atoms)) |
| --- | --- | --- | --- | --- | --- |
| 0 | 13.3205 | 18.7 | 0.0 | 0.0 | 0.000 |
| 50 | 13.3247 | 18.8 | 25.7 | 30.0 | 4.332 |
| 75 | 13.3370 | 18.4 | 46.5 | 48.9 | 7.615 |
| 100 | 13.3550 | 17.9 | 61.8 | 62.3 | 10.570 |
| 125 | 13.3778 | 17.3 | 73.3 | 71.8 | 13.087 |

By 150 K the least free energy has left the volumes in the fit, and no value is given.

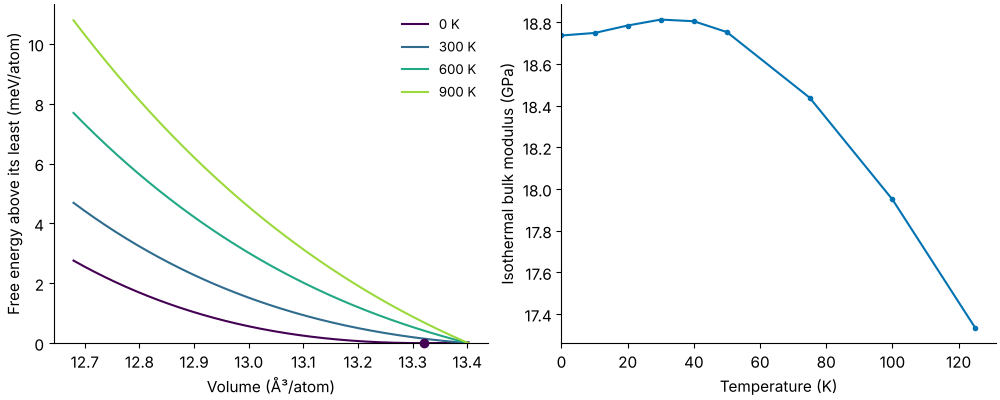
The fitted quasi-harmonic free energy of S48 against volume, each curve measured from its own lowest value, with a dot on each minimum that lies inside the range (left). The bulk modulus is the curvature at the minimum (right).

#### Error bars

The first-order calculation was repeated with a supercell of 1440 atoms, a mesh of 10×4×4 and strains of ±1.0%. Its lowest mode is 0.16 THz. At 300 K the two runs give the following.

| Run | α along a (10⁻⁶/K) | along b | along c | α volume | γ = αBV/Cv | Static B (GPa) | Cp (J/(K mol of atoms)) | Entropy (J/(K mol of atoms)) |
| --- | --- | --- | --- | --- | --- | --- | --- | --- |
| Main | 101.34 | −0.04 | 4.03 | 95.16 | 0.81 | 22.85 | 21.63 | 24.91 |
| Repeated | 97.01 | 0.29 | 4.28 | 92.02 | 0.80 | 23.26 | 21.60 | 24.91 |

The route over volume ends at 125 K, so the two theories' difference there is carried to 300 K in proportion to the temperature.

The potential was tested against r²SCAN+rVV10 in a cell of 36 atoms of S48, at rest and with every atom moved at random by about 0.06 Å along each axis, one way and then the opposite way. The part of the forces that changes sign is harmonic, and the part that keeps its sign is anharmonic.

| Part | DFT's rms force (eV/Å) | The potential's over DFT's, by least squares | Rms miss |
| --- | --- | --- | --- |
| Harmonic | 0.9330 | 0.97 | 5% |
| Anharmonic | 0.2240 | 0.94 | 7% |

Scaling each set of constants to match DFT gives a further row. The expansion goes as the cubic constants over the square of the harmonic ones, γ as their plain ratio, B as the harmonic ones, and the entropy as −1.5R times their logarithm.

| Value | Source | Arithmetic | Change |
| --- | --- | --- | --- |
| Volume expansion, first order (10⁻⁶/K) | supercell, mesh and strain | 92.02 − 95.16 | −3.14 |
| Volume expansion, first order (10⁻⁶/K) | the two theories | (73.31 − 71.77) × 300/125 | 3.70 |
| Volume expansion, first order (10⁻⁶/K) | the potential against DFT | 95.16 × (0.97²/0.94 − 1) | 0.09 |
| Grüneisen parameter, αBV/Cv | supercell, mesh and strain | 0.80 − 0.81 | −0.01 |
| Grüneisen parameter, αBV/Cv | the two theories | 3.70 × 0.0086, which is BV/Cv in 10⁶ K | 0.03 |
| Grüneisen parameter, αBV/Cv | the potential against DFT | 0.81 × (0.97/0.94 − 1) | 0.03 |
| Cp (J/(K mol of atoms)) | supercell, mesh and strain | 21.60 − 21.63 | −0.03 |
| Cp (J/(K mol of atoms)) | the expansion's bar | 2 × 4.85/116.80 × 0.50, which is Cp − Cv; 116.80 is the sum of the principal expansions without their signs | 0.04 |
| Vibrational entropy (J/(K mol of atoms)) | supercell, mesh and strain | 24.91 − 24.91 | 0.00 |
| Vibrational entropy (J/(K mol of atoms)) | the potential against DFT | 1.5R × ln 0.97 | −0.38 |
| Static bulk modulus (GPa) | supercell, mesh and strain | 23.26 − 22.85 | 0.41 |
| Static bulk modulus (GPa) | the potential against DFT | 22.85 × (1/0.97 − 1) | 0.71 |

A value's bar is the root of the sum of the squares of its changes, and at least one in the last place that is printed.

### The polymorph's values

| At 300 K | Value | Error bar | The bar covers |
| --- | --- | --- | --- |
| Volume expansion, first order (10⁻⁶/K) | 95.2 | ±4.9 | supercell, mesh and strain; the two theories; the potential against DFT |
| Grüneisen parameter, αBV/Cv | 0.81 | ±0.04 | supercell, mesh and strain; the two theories; the potential against DFT |
| Cp (J/(K mol of atoms)) | 21.63 | ±0.05 | supercell, mesh and strain; the expansion's bar |
| Vibrational entropy (J/(K mol of atoms)) | 24.91 | ±0.38 | supercell, mesh and strain; the potential against DFT |
| Static bulk modulus (GPa) | 22.9 | ±0.8 | supercell, mesh and strain; the potential against DFT |
| Cp (J/(g K)) | 0.422 | ±0.001 | supercell, mesh and strain; the expansion's bar |
| Debye temperature of the hot limit, from the mean square frequency (K) | 580 | not calculated | nothing |

The linear expansion of S48 at 300 K, to first order and in 10⁻⁶/K, is:

| Run | Along a | Along b | Along c | Least principal value | Middle | Greatest |
| --- | --- | --- | --- | --- | --- | --- |
| Main | 101.3 | 0.0 | 4.0 | −10.8 | 4.2 | 101.8 |
| Repeated with other settings | 97.0 | 0.3 | 4.3 | −10.2 | 4.8 | 97.4 |

No bar covers anharmonicity beyond the quasi-harmonic level or the functional's error. The test against DFT enters only as overall ratios of the forces in a fixed cell, and strains nothing, so the potential's error can be far over these bars, most of all in the bulk modulus. No separate long-range electric term is added to the phonons, so the splitting of longitudinal from transverse optical modes is missing at Γ and rough near it. Values above room temperature assume that the phase survives.

## Powder patterns and thermal motion of polymorph S48

DFT here is VASP in r²SCAN+rVV10.

The phonons here are calculated in the learned interatomic potential that was used for the structure search.

A powder pattern is how a laboratory would recognise the phase. The lines' places follow from the cell by Bragg's law, λ = 2d sin θ, and their strengths from the structure factor F = Σ f·exp(−2π² g·U·g)·exp(2πi g·r), summed over the atoms. Here g is the reciprocal vector of length 1/d, r an atom's place, U its tensor of mean square displacements, and f its scattering strength. For X-rays f starts at the atomic number and falls with sin θ/λ, and for neutrons it's a fixed length, which doesn't grow with the atomic number. Both come from standard tables for neutral, natural atoms. The wavelength is set to λ = 1.5406 Å (copper Kα₁) throughout.

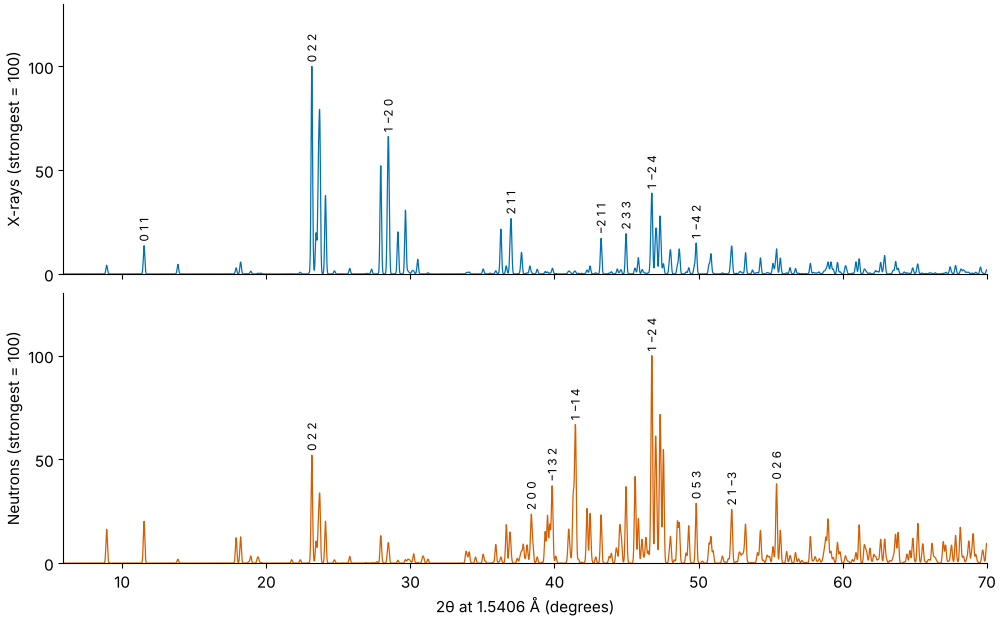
The calculated powder pattern of S48, for X-rays (top) and neutrons (bottom). Lines are given a full width of 0.12°, and some strong peaks are labelled, in the conventional cell of S48, by the reflection that adds the most at their top.

### Polymorph S48

DFT's static cell, in P1, has a = 4.702, b = 10.095 and c = 10.279 Å, with α = 77.4°, β = 78.2° and γ = 79.0°. The thermal strain comes from the learned potential's phonons in twelve strained cells. To first order it is the elastic compliance times Σ E·γ/V, where E is a mode's energy with its zero-point part, γ its Grüneisen tensor and V the volume. At 300 K that gives 3.37%, 0.10% and 0.22% along a, b and c. The cell then has a = 4.860, b = 10.103 and c = 10.302 Å, with α = 77.4°, β = 77.7° and γ = 78.4°, which is 3.4% larger in volume. The fractional coordinates are left as DFT's.

#### Thermal motion

An atom of mass m has U = Σ E·e·e*/(m·ω²), averaged over the mesh's wave vectors and summed over the branches, where E is a mode's energy with its zero-point part and e the atom's part of its eigenvector. These come from the learned potential's harmonic phonons, on a mesh of 12×6×6. A finite mesh misses a little of the longest waves' motion. At 300 K the distinct sites have the following, in Å², with B = 8π²U for the mean.

| Element and Wyckoff letter | x | y | z | Least U | Middle | Greatest | Mean U | B |
| --- | --- | --- | --- | --- | --- | --- | --- | --- |
| F a | 0.1967 | 0.9127 | 0.0927 | 0.0074 | 0.0190 | 0.0233 | 0.0166 | 1.31 |
| F a | 0.6227 | 0.9630 | 0.1714 | 0.0068 | 0.0164 | 0.0204 | 0.0145 | 1.15 |
| F a | 0.4076 | 0.6906 | 0.6515 | 0.0074 | 0.0164 | 0.0203 | 0.0147 | 1.16 |
| F a | 0.7620 | 0.9146 | 0.9219 | 0.0080 | 0.0140 | 0.0176 | 0.0132 | 1.04 |
| F a | 0.0038 | 0.6571 | 0.5008 | 0.0091 | 0.0147 | 0.0222 | 0.0153 | 1.21 |
| F a | 0.3388 | 0.2119 | 0.6078 | 0.0079 | 0.0128 | 0.0184 | 0.0130 | 1.03 |
| F a | 0.4453 | 0.7468 | 0.3775 | 0.0070 | 0.0132 | 0.0566 | 0.0256 | 2.02 |
| F a | 0.2882 | 0.9776 | 0.5544 | 0.0080 | 0.0136 | 0.0165 | 0.0127 | 1.00 |
| F a | 0.7326 | 0.8889 | 0.6556 | 0.0068 | 0.0120 | 0.0310 | 0.0166 | 1.31 |
| F a | 0.8940 | 0.9570 | 0.3935 | 0.0075 | 0.0164 | 0.0223 | 0.0154 | 1.21 |
| F a | 0.1898 | 0.4622 | 0.6853 | 0.0069 | 0.0136 | 0.0178 | 0.0128 | 1.01 |
| F a | 0.8973 | 0.2256 | 0.4360 | 0.0072 | 0.0190 | 0.0203 | 0.0155 | 1.22 |
| F a | 0.2769 | 0.0201 | 0.8370 | 0.0088 | 0.0129 | 0.0187 | 0.0135 | 1.06 |
| F a | 0.4770 | 0.1679 | 0.3543 | 0.0067 | 0.0137 | 0.0191 | 0.0132 | 1.04 |
| F a | 0.7268 | 0.4155 | 0.6137 | 0.0079 | 0.0178 | 0.0218 | 0.0158 | 1.25 |
| F a | 0.8300 | 0.1069 | 0.6878 | 0.0082 | 0.0140 | 0.0188 | 0.0137 | 1.08 |
| F a | 0.2255 | 0.1830 | 0.1279 | 0.0075 | 0.0157 | 0.0227 | 0.0153 | 1.21 |
| F a | 0.7939 | 0.5338 | 0.3612 | 0.0099 | 0.0132 | 0.0139 | 0.0123 | 0.97 |
| F a | 0.3860 | 0.2403 | 0.8640 | 0.0065 | 0.0122 | 0.0346 | 0.0178 | 1.40 |
| F a | 0.8002 | 0.6784 | 0.1061 | 0.0081 | 0.0141 | 0.0209 | 0.0144 | 1.14 |
| F a | 0.8250 | 0.1482 | 0.9714 | 0.0080 | 0.0145 | 0.0185 | 0.0137 | 1.08 |
| F a | 0.2578 | 0.4756 | 0.0235 | 0.0093 | 0.0109 | 0.0232 | 0.0145 | 1.14 |
| F a | 0.7081 | 0.4032 | 0.1612 | 0.0072 | 0.0140 | 0.0180 | 0.0131 | 1.03 |
| F a | 0.7767 | 0.4257 | 0.8985 | 0.0072 | 0.0133 | 0.0417 | 0.0207 | 1.64 |
| F a | 0.3087 | 0.6042 | 0.1908 | 0.0086 | 0.0118 | 0.0180 | 0.0128 | 1.01 |
| F a | 0.8923 | 0.6679 | 0.8482 | 0.0070 | 0.0123 | 0.0198 | 0.0130 | 1.03 |
| F a | 0.3227 | 0.4303 | 0.4287 | 0.0074 | 0.0129 | 0.0183 | 0.0129 | 1.02 |
| F a | 0.3458 | 0.7325 | 0.9273 | 0.0074 | 0.0169 | 0.0193 | 0.0146 | 1.15 |
| Pr a | 0.9395 | 0.7765 | 0.2744 | 0.0056 | 0.0066 | 0.0133 | 0.0085 | 0.67 |
| Pr a | 0.1693 | 0.3605 | 0.2554 | 0.0053 | 0.0070 | 0.0095 | 0.0073 | 0.58 |
| Tb a | 0.1231 | 0.8543 | 0.7595 | 0.0057 | 0.0069 | 0.0102 | 0.0076 | 0.60 |
| Tb a | 0.9736 | 0.2755 | 0.7656 | 0.0056 | 0.0066 | 0.0115 | 0.0079 | 0.62 |
| Hf a | 0.4332 | 0.5621 | 0.5220 | 0.0049 | 0.0063 | 0.0106 | 0.0072 | 0.57 |
| Hf a | 0.6533 | 0.0757 | 0.5228 | 0.0047 | 0.0062 | 0.0089 | 0.0066 | 0.52 |
| Hf a | 0.4511 | 0.0568 | 0.0020 | 0.0046 | 0.0063 | 0.0099 | 0.0069 | 0.55 |
| Hf a | 0.6208 | 0.5740 | 0.0072 | 0.0046 | 0.0065 | 0.0096 | 0.0069 | 0.54 |

| T (K) | Mean U of F | Mean U of Pr | Mean U of Tb | Mean U of Hf |
| --- | --- | --- | --- | --- |
| 0 | 0.0041 | 0.0011 | 0.0010 | 0.0009 |
| 100 | 0.0064 | 0.0029 | 0.0028 | 0.0025 |
| 200 | 0.0105 | 0.0053 | 0.0052 | 0.0047 |
| 300 | 0.0149 | 0.0079 | 0.0077 | 0.0069 |
| 400 | 0.0195 | 0.0105 | 0.0103 | 0.0092 |
| 600 | 0.0288 | 0.0156 | 0.0153 | 0.0137 |
| 900 | 0.0429 | 0.0234 | 0.0230 | 0.0206 |

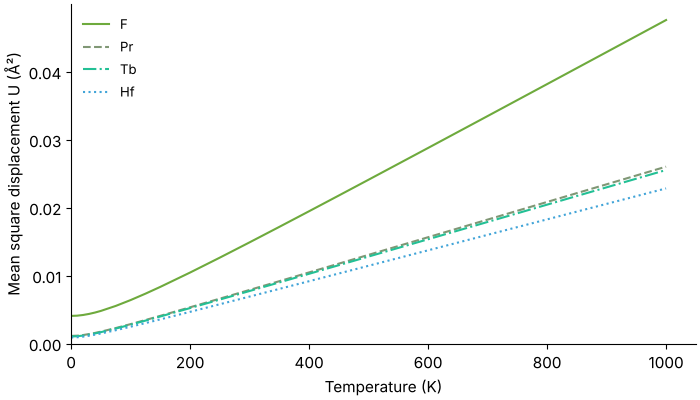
The harmonic mean square displacement along one direction in S48, averaged over directions and over each element's atoms. What remains at 0 K is zero-point motion.

#### The strongest X-ray line, worked through

For 0 2 2, d = 3.8368 Å, so 2θ = 23.16° and sin θ/λ = 0.1303 per Å. Each element's sum is over its atoms in the calculated cell of 36, and holds their phases and thermal factors.

| Element | f (electrons) | Sum, real part | Imaginary part |
| --- | --- | --- | --- |
| F | 7.87 | 0.047 | 0.626 |
| Pr | 52.25 | 0.909 | 1.575 |
| Tb | 58.63 | 1.000 | 1.471 |
| Hf | 65.68 | 2.064 | 3.313 |

Adding f times each sum gives |F| = 459.9 electrons. The line's strength is |F|² times the number of equivalent reflections, 2, times the Lorentz and polarisation factor (1 + cos²2θ)/(sin²θ·cos θ) = 46.7. Neutrons have the same form without the factor 1 + cos²2θ.

#### Lines

From 2θ = 3.1° to 70°, 322 distinct reflections reach 1% of the strongest for X-rays or for neutrons. These are the 150 strongest. Reflections that overlap are listed apart.

| h k l | d (Å) | 2θ (°) | Equivalents | X-ray F (electrons) | X-ray strength (strongest = 100) | Neutron F (fm) | Neutron strength (strongest = 100) |
| --- | --- | --- | --- | --- | --- | --- | --- |
| 0 0 1 | 9.8967 | 8.93 | 2 | 35.6 | 4.2 | 12.0 | 30.5 |
| 0 1 1 | 7.6736 | 11.52 | 2 | 83.1 | 13.6 | 17.1 | 37.6 |
| 0 0 2 | 4.9484 | 17.91 | 2 | 60.8 | 3.0 | 20.7 | 22.9 |
| 0 2 0 | 4.8646 | 18.22 | 2 | 86.1 | 5.8 | 21.4 | 23.7 |
| 1 0 0 | 4.6855 | 18.93 | 2 | 43.6 | 1.4 | 11.5 | 6.4 |
| 0 2 2 | 3.8368 | 23.16 | 2 | 459.9 | 100.0 | 54.7 | 97.1 |
| 1 −1 1 | 3.7892 | 23.46 | 2 | 205.9 | 19.5 | 24.9 | 19.7 |
| 1 1 −1 | 3.7639 | 23.62 | 2 | 316.6 | 45.5 | 31.5 | 31.1 |
| 1 0 2 | 3.7489 | 23.71 | 2 | 392.8 | 69.4 | 42.8 | 56.8 |
| 1 2 0 | 3.6882 | 24.11 | 2 | 294.9 | 37.8 | 35.4 | 37.7 |
| 1 2 2 | 3.4514 | 25.79 | 2 | 84.6 | 2.7 | 15.2 | 6.1 |
| 0 2 −2 | 3.1901 | 27.95 | 2 | 404.7 | 52.1 | 32.9 | 24.5 |
| 1 0 −2 | 3.1369 | 28.43 | 2 | 340.0 | 35.5 | 21.7 | 10.3 |
| 1 −2 0 | 3.1295 | 28.50 | 2 | 391.7 | 46.9 | 24.2 | 12.8 |
| 1 1 3 | 3.0624 | 29.14 | 2 | 264.0 | 20.3 | 11.2 | 2.6 |
| 1 3 1 | 3.0096 | 29.66 | 2 | 331.1 | 30.7 | 12.4 | 3.1 |
| 1 0 3 | 2.9542 | 30.23 | 2 | 68.1 | 1.2 | 20.7 | 8.4 |
| 0 3 −1 | 2.9277 | 30.51 | 2 | 163.7 | 7.1 | 5.7 | 0.6 |
| 1 −2 2 | 2.6456 | 33.86 | 2 | 27.9 | 0.2 | 21.0 | 7.0 |
| 1 2 −2 | 2.6283 | 34.08 | 2 | 66.0 | 0.9 | 25.3 | 10.0 |
| 1 3 −1 | 2.5959 | 34.52 | 2 | 7.4 | 0.0 | 19.1 | 5.5 |
| 0 3 3 | 2.5579 | 35.05 | 2 | 111.1 | 2.4 | 23.3 | 8.1 |
| 1 0 −3 | 2.4977 | 35.93 | 2 | 90.9 | 1.5 | 34.4 | 16.8 |
| 0 0 4 | 2.4742 | 36.28 | 2 | 345.1 | 21.6 | 19.6 | 5.4 |
| −1 1 3 | 2.4498 | 36.65 | 2 | 142.5 | 3.6 | 30.3 | 12.5 |
| 1 1 4 | 2.4494 | 36.66 | 2 | 40.6 | 0.3 | 40.3 | 22.2 |
| −1 3 1 | 2.4359 | 36.87 | 2 | 45.3 | 0.4 | 26.5 | 9.5 |
| 0 4 0 | 2.4323 | 36.93 | 2 | 240.6 | 10.1 | 39.6 | 21.2 |
| 2 1 1 | 2.4278 | 37.00 | 2 | 356.7 | 22.1 | 16.6 | 3.7 |
| 1 2 4 | 2.3832 | 37.72 | 2 | 218.6 | 8.0 | 25.2 | 8.2 |
| 2 0 1 | 2.3757 | 37.84 | 2 | 13.3 | 0.0 | 35.9 | 16.6 |
| 0 4 2 | 2.3601 | 38.10 | 2 | 54.1 | 0.5 | 35.7 | 16.3 |
| 2 0 0 | 2.3427 | 38.39 | 2 | 63.4 | 0.6 | 57.9 | 42.1 |
| 2 2 1 | 2.3360 | 38.51 | 2 | 26.9 | 0.1 | 35.3 | 15.6 |
| 1 4 0 | 2.3187 | 38.81 | 2 | 120.6 | 2.3 | 21.2 | 5.6 |
| 2 2 2 | 2.2877 | 39.35 | 2 | 88.2 | 1.2 | 48.4 | 28.1 |
| 2 0 2 | 2.2788 | 39.51 | 2 | 80.4 | 1.0 | 59.8 | 42.7 |
| 1 −2 3 | 2.2710 | 39.65 | 2 | 6.8 | 0.0 | 23.2 | 6.4 |
| −1 2 3 | 2.2698 | 39.68 | 2 | 44.2 | 0.3 | 47.8 | 27.1 |
| −1 3 2 | 2.2622 | 39.81 | 2 | 53.8 | 0.4 | 58.2 | 39.9 |
| 2 2 0 | 2.2595 | 39.87 | 2 | 129.7 | 2.5 | 57.2 | 38.5 |
| 1 3 −2 | 2.2473 | 40.09 | 2 | 38.1 | 0.2 | 23.2 | 6.3 |
| 1 3 4 | 2.2002 | 40.99 | 2 | 91.5 | 1.2 | 50.2 | 28.2 |
| 1 4 3 | 2.1846 | 41.29 | 2 | 29.2 | 0.1 | 69.9 | 53.9 |
| 1 −3 2 | 2.1800 | 41.39 | 2 | 82.9 | 0.9 | 57.4 | 36.2 |
| 1 2 −3 | 2.1770 | 41.44 | 2 | 61.2 | 0.5 | 67.9 | 50.5 |
| 1 −1 4 | 2.1754 | 41.48 | 2 | 56.7 | 0.4 | 77.9 | 66.4 |
| 1 4 −1 | 2.1369 | 42.26 | 2 | 100.3 | 1.3 | 65.4 | 45.3 |
| 0 3 −3 | 2.1267 | 42.47 | 2 | 173.4 | 3.8 | 64.9 | 44.2 |
| 2 −1 2 | 2.1081 | 42.86 | 2 | 66.4 | 0.6 | 23.4 | 5.7 |
| −2 1 1 | 2.0910 | 43.23 | 2 | 367.2 | 16.6 | 64.4 | 42.2 |
| 2 3 0 | 2.0655 | 43.79 | 2 | 61.5 | 0.5 | 24.5 | 6.0 |
| 0 2 −4 | 2.0587 | 43.95 | 2 | 94.9 | 1.1 | 29.7 | 8.7 |
| 1 0 −4 | 2.0439 | 44.28 | 2 | 23.8 | 0.1 | 34.6 | 11.7 |
| 0 4 −2 | 2.0404 | 44.36 | 2 | 142.9 | 2.4 | 24.5 | 5.8 |
| −1 1 4 | 2.0331 | 44.53 | 2 | 69.2 | 0.6 | 56.8 | 31.2 |
| 1 −4 0 | 2.0279 | 44.65 | 2 | 75.1 | 0.6 | 42.8 | 17.7 |
| −1 4 1 | 2.0169 | 44.91 | 2 | 45.4 | 0.2 | 25.1 | 6.0 |
| 2 3 3 | 2.0143 | 44.97 | 2 | 413.7 | 19.2 | 81.9 | 63.8 |
| 1 2 5 | 1.9891 | 45.57 | 2 | 101.4 | 1.1 | 45.4 | 19.2 |
| 2 −2 0 | 1.9879 | 45.60 | 2 | 120.2 | 1.6 | 75.6 | 53.0 |
| 2 0 −2 | 1.9861 | 45.64 | 2 | 58.2 | 0.4 | 36.6 | 12.4 |
| 0 5 1 | 1.9789 | 45.82 | 2 | 252.0 | 6.8 | 53.2 | 26.1 |
| 2 −2 1 | 1.9779 | 45.84 | 2 | 61.4 | 0.4 | 37.2 | 12.7 |
| 1 1 −4 | 1.9689 | 46.06 | 2 | 23.0 | 0.1 | 33.1 | 10.0 |
| 1 4 4 | 1.9679 | 46.09 | 2 | 138.2 | 2.0 | 33.8 | 10.4 |
| 1 −4 1 | 1.9577 | 46.34 | 2 | 57.7 | 0.3 | 49.5 | 22.1 |
| 1 0 5 | 1.9510 | 46.51 | 2 | 73.1 | 0.6 | 34.2 | 10.5 |
| 2 −1 3 | 1.9440 | 46.69 | 2 | 337.6 | 11.8 | 55.8 | 27.8 |
| 1 −3 3 | 1.9417 | 46.75 | 2 | 85.1 | 0.7 | 41.1 | 15.0 |
| 1 −2 4 | 1.9414 | 46.75 | 2 | 422.3 | 18.3 | 106.1 | 100.0 |
| −1 2 4 | 1.9404 | 46.78 | 2 | 399.3 | 16.4 | 85.1 | 64.2 |
| 2 2 4 | 1.9318 | 47.00 | 2 | 13.2 | 0.0 | 32.3 | 9.2 |
| 1 3 −3 | 1.9315 | 47.01 | 2 | 380.3 | 14.7 | 100.5 | 88.8 |
| −1 4 2 | 1.9284 | 47.09 | 2 | 389.7 | 15.4 | 73.2 | 47.0 |
| 2 3 −1 | 1.9202 | 47.30 | 2 | 396.3 | 15.7 | 78.8 | 54.1 |
| 0 4 4 | 1.9184 | 47.35 | 2 | 380.2 | 14.4 | 100.9 | 88.6 |
| 1 4 −2 | 1.9160 | 47.41 | 2 | 153.7 | 2.4 | 38.1 | 12.6 |
| 2 4 1 | 1.9109 | 47.55 | 2 | 100.4 | 1.0 | 53.7 | 24.9 |
| 1 5 0 | 1.9107 | 47.55 | 2 | 72.6 | 0.5 | 44.1 | 16.8 |
| 2 4 2 | 1.9101 | 47.57 | 2 | 186.9 | 3.5 | 84.9 | 62.2 |
| 2 −2 2 | 1.8946 | 47.98 | 2 | 228.7 | 5.1 | 33.0 | 9.2 |
| 1 3 5 | 1.8916 | 48.06 | 2 | 320.4 | 9.9 | 49.8 | 21.0 |
| 2 0 4 | 1.8744 | 48.53 | 2 | 187.2 | 3.3 | 56.9 | 27.0 |
| 0 1 −5 | 1.8739 | 48.54 | 2 | 101.2 | 1.0 | 34.4 | 9.9 |
| 1 5 3 | 1.8696 | 48.66 | 2 | 355.4 | 11.9 | 64.8 | 34.8 |
| 2 3 4 | 1.8528 | 49.13 | 2 | 104.0 | 1.0 | 33.2 | 9.0 |
| 0 5 −1 | 1.8465 | 49.31 | 2 | 168.0 | 2.6 | 63.2 | 32.4 |
| 1 −4 2 | 1.8285 | 49.83 | 2 | 354.6 | 11.2 | 54.5 | 23.7 |
| 0 5 3 | 1.8284 | 49.83 | 2 | 148.6 | 2.0 | 58.1 | 26.9 |
| −2 2 2 | 1.7984 | 50.72 | 2 | 230.9 | 4.6 | 46.9 | 17.0 |
| 1 5 −1 | 1.7940 | 50.86 | 2 | 331.3 | 9.3 | 53.7 | 22.2 |
| −1 4 3 | 1.7891 | 51.01 | 2 | 65.9 | 0.4 | 37.8 | 10.9 |
| 2 −3 1 | 1.7500 | 52.23 | 2 | 252.6 | 5.1 | 44.5 | 14.6 |
| 2 1 −3 | 1.7476 | 52.31 | 2 | 381.3 | 11.6 | 76.6 | 43.1 |
| −2 1 3 | 1.7322 | 52.81 | 2 | 68.5 | 0.4 | 33.2 | 8.0 |
| 2 4 4 | 1.7257 | 53.02 | 2 | 74.8 | 0.4 | 31.0 | 6.9 |
| 2 2 5 | 1.7226 | 53.13 | 2 | 40.0 | 0.1 | 30.0 | 6.5 |
| 2 1 5 | 1.7186 | 53.26 | 2 | 365.4 | 10.2 | 68.3 | 33.4 |
| 0 4 5 | 1.6941 | 54.09 | 2 | 83.7 | 0.5 | 32.6 | 7.4 |
| 2 5 1 | 1.6882 | 54.29 | 2 | 324.7 | 7.7 | 62.6 | 27.2 |
| 1 1 −5 | 1.6638 | 55.16 | 2 | 258.8 | 4.7 | 38.2 | 9.8 |
| 0 2 6 | 1.6568 | 55.41 | 2 | 397.0 | 11.0 | 99.2 | 66.0 |
| 1 0 6 | 1.6498 | 55.67 | 2 | 322.6 | 7.2 | 58.5 | 22.8 |
| 1 3 6 | 1.6378 | 56.11 | 2 | 92.1 | 0.6 | 40.0 | 10.5 |
| 0 6 2 | 1.6316 | 56.34 | 2 | 209.9 | 3.0 | 29.0 | 5.5 |
| 0 6 0 | 1.6215 | 56.72 | 2 | 199.3 | 2.6 | 38.6 | 9.6 |
| 0 4 −4 | 1.5950 | 57.75 | 2 | 283.3 | 5.1 | 61.5 | 23.8 |
| 2 3 −3 | 1.5692 | 58.80 | 2 | 78.0 | 0.4 | 31.5 | 6.1 |
| 2 0 −4 | 1.5684 | 58.83 | 2 | 137.4 | 1.2 | 49.8 | 15.1 |
| 2 −4 0 | 1.5648 | 58.98 | 2 | 288.6 | 5.1 | 77.3 | 36.4 |
| 3 1 3 | 1.5598 | 59.19 | 2 | 307.3 | 5.7 | 39.9 | 9.6 |
| 3 3 1 | 1.5491 | 59.64 | 2 | 271.2 | 4.4 | 52.6 | 16.5 |
| 2 5 −1 | 1.5444 | 59.84 | 2 | 117.6 | 0.8 | 31.8 | 6.0 |
| 3 −1 1 | 1.5195 | 60.92 | 2 | 312.6 | 5.5 | 35.3 | 7.2 |
| 3 1 −1 | 1.5146 | 61.14 | 2 | 320.6 | 5.8 | 66.7 | 25.6 |
| 1 −3 5 | 1.5143 | 61.15 | 2 | 166.2 | 1.5 | 39.5 | 9.0 |
| 1 4 −4 | 1.5067 | 61.49 | 2 | 188.7 | 2.0 | 47.2 | 12.7 |
| 3 0 −1 | 1.5024 | 61.69 | 2 | 96.5 | 0.5 | 32.1 | 5.9 |
| 0 4 6 | 1.4981 | 61.89 | 2 | 94.9 | 0.5 | 47.2 | 12.6 |
| 0 2 −6 | 1.4820 | 62.63 | 2 | 313.2 | 5.2 | 55.5 | 17.1 |
| 1 0 −6 | 1.4763 | 62.90 | 2 | 259.5 | 3.5 | 35.7 | 7.1 |
| 2 5 5 | 1.4758 | 62.92 | 2 | 299.7 | 4.7 | 49.6 | 13.6 |
| 1 −6 0 | 1.4606 | 63.66 | 2 | 290.6 | 4.3 | 62.3 | 21.1 |
| 3 4 3 | 1.4570 | 63.83 | 2 | 62.5 | 0.2 | 35.2 | 6.7 |
| −3 1 1 | 1.4567 | 63.85 | 2 | 69.1 | 0.2 | 31.9 | 5.5 |
| 1 −5 3 | 1.4566 | 63.85 | 2 | 207.4 | 2.2 | 53.5 | 15.5 |
| −1 6 2 | 1.4444 | 64.46 | 2 | 97.3 | 0.5 | 34.1 | 6.2 |
| 1 5 6 | 1.4404 | 64.66 | 2 | 76.7 | 0.3 | 37.6 | 7.5 |
| 1 6 −2 | 1.4366 | 64.85 | 2 | 224.7 | 2.5 | 48.9 | 12.7 |
| 1 1 −6 | 1.4359 | 64.88 | 2 | 49.5 | 0.1 | 34.6 | 6.3 |
| 1 7 1 | 1.4297 | 65.20 | 2 | 285.5 | 4.0 | 66.5 | 23.2 |
| 0 2 7 | 1.4294 | 65.22 | 2 | 100.8 | 0.5 | 39.4 | 8.2 |
| 3 −2 1 | 1.4285 | 65.26 | 2 | 90.8 | 0.4 | 38.6 | 7.8 |
| 1 −6 1 | 1.4226 | 65.57 | 2 | 42.6 | 0.1 | 53.8 | 15.1 |
| 1 7 3 | 1.4106 | 66.20 | 2 | 75.3 | 0.3 | 57.9 | 17.3 |
| 1 7 0 | 1.3959 | 66.98 | 2 | 36.4 | 0.1 | 58.6 | 17.4 |
| −1 6 3 | 1.3931 | 67.14 | 2 | 82.7 | 0.3 | 54.1 | 14.7 |
| −3 2 1 | 1.3860 | 67.53 | 2 | 80.1 | 0.3 | 34.7 | 6.0 |
| 3 1 5 | 1.3853 | 67.57 | 2 | 62.9 | 0.2 | 40.3 | 8.1 |
| 3 3 5 | 1.3804 | 67.84 | 2 | 267.2 | 3.2 | 62.7 | 19.6 |
| 3 −1 4 | 1.3748 | 68.15 | 2 | 97.3 | 0.4 | 70.8 | 24.7 |
| 0 7 3 | 1.3737 | 68.21 | 2 | 219.9 | 2.1 | 40.3 | 8.0 |
| 0 1 −7 | 1.3641 | 68.76 | 2 | 25.1 | 0.0 | 53.8 | 14.1 |
| 1 7 4 | 1.3610 | 68.94 | 2 | 7.1 | 0.0 | 39.3 | 7.5 |
| 3 4 −1 | 1.3590 | 69.06 | 2 | 57.3 | 0.1 | 64.5 | 20.2 |
| −1 5 5 | 1.3559 | 69.24 | 2 | 138.0 | 0.8 | 39.2 | 7.4 |
| 3 3 −2 | 1.3484 | 69.68 | 2 | 78.5 | 0.3 | 39.9 | 7.6 |
| 3 0 5 | 1.3473 | 69.75 | 2 | 79.9 | 0.3 | 35.6 | 6.1 |
| 0 7 −1 | 1.3430 | 70.00 | 2 | 219.2 | 2.0 | 52.2 | 13.0 |

### Limits

Texture, absorption, anomalous scattering and diffuse scattering are left out. No separate long-range electric term is added to the phonons, so the splitting of longitudinal from transverse optical modes is missing at Γ and rough near it.

## Local structure and the atoms' vibrations of polymorph S48

The phonons here are calculated in the learned interatomic potential that was used for the structure search.

Total scattering and X-ray absorption fine structure see distances between atoms, blurred by vibration. Neighbours tend to move together, so the blur is less than their separate motions would give. For two atoms joined by the unit vector d, the mean square relative displacement is σ² = d·U₁·d + d·U₂·d − 2⟨(d·u₁)(d·u₂)⟩, where U is an atom's own mean square displacement and the last term is summed over all the phonons with their phases.

### Polymorph S48

The phonons are the learned potential's, from a supercell of 3096 atoms and a mesh of 12×6×6 wave vectors. Distances are those of its static structure, with no thermal expansion.

#### Near contacts

Each row is a set of contacts that symmetry makes equal, in the first shell of its two elements. Two elements are listed if their shortest distance is within 1.25 times the larger of their nearest-neighbour distances. A shell ends at the widest gap in their distances that begins within 1.35 times the shortest. σ² is in Å². The last column is the share of the two atoms' separate motion at 300 K that their moving together removes.

| Pair | Length (Å) | In the primitive cell | σ² at 20 K | σ² at 100 K | σ² at 200 K | σ² at 300 K | σ² at 450 K | σ² at 600 K | Correlation |
| --- | --- | --- | --- | --- | --- | --- | --- | --- | --- |
| F–F | 2.424 | 1 | 0.0045 | 0.0047 | 0.0055 | 0.0069 | 0.0092 | 0.0118 | 84% |
| F–F | 2.434 | 1 | 0.0045 | 0.0047 | 0.0055 | 0.0068 | 0.0091 | 0.0116 | 71% |
| F–F | 2.434 | 1 | 0.0047 | 0.0049 | 0.0058 | 0.0072 | 0.0097 | 0.0124 | 73% |
| F–F | 2.447 | 1 | 0.0046 | 0.0048 | 0.0056 | 0.0069 | 0.0093 | 0.0118 | 70% |
| F–F | 2.450 | 1 | 0.0046 | 0.0047 | 0.0055 | 0.0067 | 0.0090 | 0.0115 | 72% |
| F–F | 2.466 | 1 | 0.0047 | 0.0049 | 0.0060 | 0.0075 | 0.0102 | 0.0131 | 74% |
| F–F | 2.479 | 1 | 0.0047 | 0.0050 | 0.0060 | 0.0076 | 0.0103 | 0.0132 | 78% |
| F–F | 2.494 | 1 | 0.0051 | 0.0054 | 0.0067 | 0.0086 | 0.0118 | 0.0153 | 72% |
| F–F | 2.498 | 1 | 0.0048 | 0.0051 | 0.0062 | 0.0078 | 0.0107 | 0.0137 | 60% |
| F–F | 2.507 | 1 | 0.0052 | 0.0055 | 0.0069 | 0.0088 | 0.0121 | 0.0157 | 74% |
| F–F | 2.521 | 1 | 0.0053 | 0.0058 | 0.0074 | 0.0096 | 0.0133 | 0.0172 | 75% |
| F–F | 2.530 | 1 | 0.0054 | 0.0057 | 0.0070 | 0.0090 | 0.0124 | 0.0161 | 68% |
| F–F | 2.541 | 1 | 0.0054 | 0.0057 | 0.0072 | 0.0093 | 0.0128 | 0.0166 | 70% |
| F–F | 2.552 | 1 | 0.0061 | 0.0067 | 0.0089 | 0.0118 | 0.0166 | 0.0216 | 60% |
| F–F | 2.564 | 1 | 0.0055 | 0.0059 | 0.0075 | 0.0097 | 0.0135 | 0.0175 | 69% |
| F–F | 2.566 | 1 | 0.0055 | 0.0060 | 0.0076 | 0.0099 | 0.0138 | 0.0179 | 64% |
| F–F | 2.571 | 1 | 0.0057 | 0.0062 | 0.0080 | 0.0104 | 0.0145 | 0.0188 | 66% |
| F–F | 2.572 | 1 | 0.0057 | 0.0062 | 0.0079 | 0.0104 | 0.0144 | 0.0187 | 67% |
| F–F | 2.573 | 1 | 0.0056 | 0.0060 | 0.0078 | 0.0101 | 0.0141 | 0.0182 | 61% |
| F–F | 2.573 | 1 | 0.0053 | 0.0058 | 0.0074 | 0.0095 | 0.0132 | 0.0171 | 57% |
| F–F | 2.574 | 1 | 0.0056 | 0.0061 | 0.0079 | 0.0103 | 0.0144 | 0.0187 | 59% |
| F–F | 2.581 | 1 | 0.0053 | 0.0058 | 0.0076 | 0.0098 | 0.0137 | 0.0177 | 57% |
| F–F | 2.581 | 1 | 0.0056 | 0.0060 | 0.0077 | 0.0101 | 0.0140 | 0.0181 | 58% |
| F–F | 2.581 | 1 | 0.0053 | 0.0058 | 0.0075 | 0.0097 | 0.0134 | 0.0174 | 57% |
| F–F | 2.584 | 1 | 0.0056 | 0.0061 | 0.0079 | 0.0104 | 0.0145 | 0.0188 | 58% |
| F–F | 2.585 | 1 | 0.0058 | 0.0063 | 0.0083 | 0.0108 | 0.0152 | 0.0197 | 67% |
| F–F | 2.586 | 1 | 0.0056 | 0.0060 | 0.0077 | 0.0100 | 0.0139 | 0.0181 | 58% |
| F–F | 2.592 | 1 | 0.0068 | 0.0077 | 0.0106 | 0.0143 | 0.0204 | 0.0266 | 45% |
| F–F | 2.608 | 1 | 0.0058 | 0.0064 | 0.0084 | 0.0111 | 0.0156 | 0.0202 | 64% |
| F–F | 2.617 | 1 | 0.0056 | 0.0063 | 0.0084 | 0.0110 | 0.0155 | 0.0201 | 55% |
| F–F | 2.622 | 1 | 0.0055 | 0.0062 | 0.0082 | 0.0108 | 0.0151 | 0.0196 | 49% |
| F–F | 2.625 | 1 | 0.0063 | 0.0072 | 0.0100 | 0.0135 | 0.0192 | 0.0250 | 55% |
| F–F | 2.629 | 1 | 0.0054 | 0.0062 | 0.0082 | 0.0108 | 0.0152 | 0.0197 | 50% |
| F–F | 2.631 | 1 | 0.0069 | 0.0079 | 0.0110 | 0.0150 | 0.0213 | 0.0279 | 57% |
| F–F | 2.639 | 1 | 0.0055 | 0.0061 | 0.0080 | 0.0106 | 0.0148 | 0.0192 | 55% |
| F–F | 2.643 | 1 | 0.0059 | 0.0065 | 0.0086 | 0.0113 | 0.0159 | 0.0206 | 56% |
| F–F | 2.644 | 1 | 0.0056 | 0.0063 | 0.0083 | 0.0110 | 0.0154 | 0.0200 | 50% |
| F–F | 2.644 | 1 | 0.0057 | 0.0064 | 0.0085 | 0.0113 | 0.0159 | 0.0207 | 50% |
| F–F | 2.646 | 1 | 0.0060 | 0.0068 | 0.0092 | 0.0123 | 0.0174 | 0.0226 | 57% |
| F–F | 2.648 | 1 | 0.0058 | 0.0067 | 0.0091 | 0.0122 | 0.0172 | 0.0225 | 43% |
| F–F | 2.648 | 1 | 0.0056 | 0.0062 | 0.0082 | 0.0108 | 0.0151 | 0.0196 | 50% |
| F–F | 2.654 | 1 | 0.0056 | 0.0063 | 0.0085 | 0.0112 | 0.0157 | 0.0205 | 55% |
| F–F | 2.657 | 1 | 0.0070 | 0.0082 | 0.0116 | 0.0158 | 0.0225 | 0.0295 | 52% |
| F–F | 2.661 | 1 | 0.0067 | 0.0075 | 0.0102 | 0.0137 | 0.0194 | 0.0253 | 44% |
| F–F | 2.668 | 1 | 0.0054 | 0.0059 | 0.0076 | 0.0099 | 0.0137 | 0.0177 | 65% |
| F–F | 2.670 | 1 | 0.0058 | 0.0064 | 0.0085 | 0.0112 | 0.0157 | 0.0205 | 55% |
| F–F | 2.672 | 1 | 0.0068 | 0.0081 | 0.0117 | 0.0160 | 0.0229 | 0.0300 | 54% |
| F–F | 2.673 | 1 | 0.0065 | 0.0076 | 0.0107 | 0.0146 | 0.0207 | 0.0271 | 65% |
| F–F | 2.677 | 1 | 0.0056 | 0.0068 | 0.0097 | 0.0130 | 0.0185 | 0.0241 | 40% |
| F–F | 2.691 | 1 | 0.0067 | 0.0080 | 0.0114 | 0.0156 | 0.0223 | 0.0292 | 45% |
| F–F | 2.702 | 1 | 0.0069 | 0.0081 | 0.0115 | 0.0157 | 0.0224 | 0.0293 | 50% |
| F–F | 2.703 | 1 | 0.0063 | 0.0076 | 0.0108 | 0.0147 | 0.0210 | 0.0274 | 36% |
| F–F | 2.705 | 1 | 0.0061 | 0.0073 | 0.0102 | 0.0138 | 0.0197 | 0.0257 | 39% |
| F–F | 2.706 | 1 | 0.0070 | 0.0081 | 0.0116 | 0.0159 | 0.0227 | 0.0297 | 51% |
| F–F | 2.709 | 1 | 0.0061 | 0.0069 | 0.0095 | 0.0127 | 0.0179 | 0.0234 | 43% |
| F–F | 2.719 | 1 | 0.0070 | 0.0081 | 0.0116 | 0.0158 | 0.0225 | 0.0295 | 38% |
| F–F | 2.726 | 1 | 0.0070 | 0.0084 | 0.0121 | 0.0166 | 0.0238 | 0.0312 | 40% |
| F–F | 2.727 | 1 | 0.0084 | 0.0102 | 0.0153 | 0.0212 | 0.0307 | 0.0404 | 47% |
| F–F | 2.736 | 1 | 0.0070 | 0.0082 | 0.0116 | 0.0157 | 0.0225 | 0.0294 | 39% |
| F–F | 2.736 | 1 | 0.0062 | 0.0070 | 0.0095 | 0.0128 | 0.0181 | 0.0235 | 52% |
| F–F | 2.760 | 1 | 0.0074 | 0.0088 | 0.0127 | 0.0175 | 0.0251 | 0.0329 | 40% |
| F–F | 2.762 | 1 | 0.0066 | 0.0079 | 0.0115 | 0.0156 | 0.0224 | 0.0293 | 36% |
| F–F | 2.774 | 1 | 0.0072 | 0.0087 | 0.0127 | 0.0175 | 0.0252 | 0.0331 | 37% |
| F–F | 2.775 | 1 | 0.0056 | 0.0068 | 0.0096 | 0.0130 | 0.0183 | 0.0239 | 30% |
| F–F | 2.776 | 1 | 0.0082 | 0.0099 | 0.0148 | 0.0206 | 0.0297 | 0.0391 | 33% |
| F–F | 2.778 | 1 | 0.0071 | 0.0087 | 0.0129 | 0.0179 | 0.0257 | 0.0337 | 32% |
| F–F | 2.778 | 1 | 0.0071 | 0.0084 | 0.0121 | 0.0166 | 0.0238 | 0.0311 | 38% |
| F–F | 2.789 | 1 | 0.0065 | 0.0080 | 0.0116 | 0.0159 | 0.0228 | 0.0299 | 32% |
| F–F | 2.791 | 1 | 0.0071 | 0.0086 | 0.0125 | 0.0171 | 0.0246 | 0.0322 | 37% |
| F–F | 2.795 | 1 | 0.0062 | 0.0072 | 0.0100 | 0.0134 | 0.0191 | 0.0249 | 51% |
| F–F | 2.812 | 1 | 0.0060 | 0.0072 | 0.0102 | 0.0138 | 0.0197 | 0.0257 | 30% |
| F–F | 2.814 | 1 | 0.0063 | 0.0074 | 0.0104 | 0.0140 | 0.0199 | 0.0261 | 51% |
| F–F | 2.815 | 1 | 0.0072 | 0.0092 | 0.0137 | 0.0190 | 0.0274 | 0.0361 | 28% |
| F–F | 2.821 | 1 | 0.0069 | 0.0087 | 0.0129 | 0.0178 | 0.0256 | 0.0337 | 35% |
| F–F | 2.822 | 1 | 0.0059 | 0.0071 | 0.0101 | 0.0137 | 0.0194 | 0.0254 | 29% |
| F–F | 2.822 | 1 | 0.0061 | 0.0071 | 0.0097 | 0.0131 | 0.0185 | 0.0241 | 54% |
| F–F | 2.838 | 1 | 0.0068 | 0.0086 | 0.0127 | 0.0175 | 0.0251 | 0.0329 | 32% |
| F–F | 2.841 | 1 | 0.0068 | 0.0086 | 0.0128 | 0.0177 | 0.0254 | 0.0334 | 31% |
| F–F | 2.848 | 1 | 0.0076 | 0.0098 | 0.0150 | 0.0210 | 0.0304 | 0.0400 | 29% |
| F–F | 2.862 | 1 | 0.0070 | 0.0102 | 0.0161 | 0.0226 | 0.0328 | 0.0433 | 32% |
| F–F | 2.864 | 1 | 0.0063 | 0.0077 | 0.0109 | 0.0148 | 0.0211 | 0.0277 | 36% |
| F–F | 2.871 | 1 | 0.0071 | 0.0093 | 0.0139 | 0.0193 | 0.0279 | 0.0367 | 38% |
| F–F | 2.873 | 1 | 0.0064 | 0.0077 | 0.0110 | 0.0150 | 0.0214 | 0.0280 | 48% |
| F–F | 2.894 | 1 | 0.0071 | 0.0092 | 0.0140 | 0.0194 | 0.0280 | 0.0368 | 32% |
| F–F | 2.898 | 1 | 0.0074 | 0.0092 | 0.0136 | 0.0188 | 0.0271 | 0.0356 | 34% |
| F–F | 2.899 | 1 | 0.0095 | 0.0130 | 0.0207 | 0.0295 | 0.0431 | 0.0569 | 32% |
| F–F | 2.900 | 1 | 0.0067 | 0.0083 | 0.0123 | 0.0169 | 0.0242 | 0.0318 | 33% |
| F–F | 2.902 | 1 | 0.0071 | 0.0097 | 0.0150 | 0.0209 | 0.0302 | 0.0398 | 19% |
| F–F | 2.911 | 1 | 0.0078 | 0.0130 | 0.0217 | 0.0310 | 0.0454 | 0.0599 | 23% |
| F–F | 2.916 | 1 | 0.0098 | 0.0126 | 0.0198 | 0.0280 | 0.0409 | 0.0539 | 33% |
| F–F | 2.918 | 1 | 0.0059 | 0.0072 | 0.0103 | 0.0141 | 0.0200 | 0.0262 | 41% |
| F–F | 2.926 | 1 | 0.0060 | 0.0074 | 0.0108 | 0.0147 | 0.0210 | 0.0275 | 40% |
| F–F | 2.929 | 1 | 0.0076 | 0.0101 | 0.0156 | 0.0218 | 0.0316 | 0.0416 | 21% |
| F–F | 2.950 | 1 | 0.0066 | 0.0078 | 0.0112 | 0.0153 | 0.0219 | 0.0286 | 52% |
| F–F | 2.951 | 1 | 0.0083 | 0.0105 | 0.0161 | 0.0225 | 0.0326 | 0.0429 | 24% |
| F–F | 2.952 | 1 | 0.0091 | 0.0119 | 0.0185 | 0.0261 | 0.0381 | 0.0502 | 19% |
| F–F | 2.955 | 1 | 0.0097 | 0.0142 | 0.0231 | 0.0331 | 0.0485 | 0.0641 | 29% |
| F–F | 2.960 | 1 | 0.0103 | 0.0167 | 0.0284 | 0.0410 | 0.0604 | 0.0799 | 37% |
| F–F | 2.967 | 1 | 0.0083 | 0.0109 | 0.0169 | 0.0237 | 0.0345 | 0.0454 | 29% |
| F–F | 2.968 | 1 | 0.0059 | 0.0071 | 0.0101 | 0.0137 | 0.0195 | 0.0255 | 38% |
| F–F | 2.977 | 1 | 0.0076 | 0.0096 | 0.0145 | 0.0202 | 0.0292 | 0.0384 | 26% |
| F–F | 2.978 | 1 | 0.0071 | 0.0089 | 0.0132 | 0.0182 | 0.0261 | 0.0343 | 25% |
| F–F | 2.978 | 1 | 0.0067 | 0.0084 | 0.0123 | 0.0169 | 0.0243 | 0.0319 | 30% |
| F–F | 2.984 | 1 | 0.0078 | 0.0103 | 0.0159 | 0.0223 | 0.0324 | 0.0427 | 29% |
| F–F | 2.986 | 1 | 0.0090 | 0.0117 | 0.0184 | 0.0259 | 0.0377 | 0.0498 | 22% |
| F–F | 2.990 | 1 | 0.0079 | 0.0104 | 0.0161 | 0.0225 | 0.0326 | 0.0430 | 27% |
| F–F | 2.993 | 1 | 0.0084 | 0.0113 | 0.0180 | 0.0254 | 0.0370 | 0.0488 | 32% |
| F–F | 2.996 | 1 | 0.0077 | 0.0096 | 0.0144 | 0.0200 | 0.0289 | 0.0380 | 24% |
| F–F | 3.000 | 1 | 0.0072 | 0.0096 | 0.0145 | 0.0202 | 0.0292 | 0.0384 | 17% |
| F–F | 3.002 | 1 | 0.0066 | 0.0081 | 0.0119 | 0.0163 | 0.0233 | 0.0305 | 46% |
| F–F | 3.008 | 1 | 0.0081 | 0.0114 | 0.0180 | 0.0254 | 0.0370 | 0.0487 | 16% |
| F–F | 3.012 | 1 | 0.0095 | 0.0136 | 0.0222 | 0.0317 | 0.0464 | 0.0613 | 16% |
| F–F | 3.019 | 1 | 0.0090 | 0.0173 | 0.0301 | 0.0436 | 0.0643 | 0.0852 | 20% |
| F–F | 3.026 | 1 | 0.0089 | 0.0122 | 0.0194 | 0.0276 | 0.0402 | 0.0531 | 22% |
| F–F | 3.036 | 1 | 0.0102 | 0.0155 | 0.0257 | 0.0369 | 0.0542 | 0.0717 | 20% |
| F–F | 3.037 | 1 | 0.0093 | 0.0130 | 0.0208 | 0.0296 | 0.0433 | 0.0572 | 15% |
| F–F | 3.044 | 1 | 0.0083 | 0.0121 | 0.0194 | 0.0276 | 0.0402 | 0.0531 | 14% |
| F–F | 3.044 | 1 | 0.0089 | 0.0131 | 0.0217 | 0.0309 | 0.0453 | 0.0599 | 42% |
| F–F | 3.045 | 1 | 0.0077 | 0.0099 | 0.0150 | 0.0209 | 0.0302 | 0.0398 | 22% |
| F–F | 3.047 | 1 | 0.0097 | 0.0128 | 0.0203 | 0.0288 | 0.0420 | 0.0554 | 17% |
| F–F | 3.049 | 1 | 0.0080 | 0.0112 | 0.0177 | 0.0249 | 0.0363 | 0.0478 | 15% |
| F–F | 3.051 | 1 | 0.0087 | 0.0115 | 0.0180 | 0.0253 | 0.0369 | 0.0486 | 18% |
| F–F | 3.065 | 1 | 0.0095 | 0.0142 | 0.0233 | 0.0334 | 0.0489 | 0.0647 | 12% |
| F–F | 3.074 | 1 | 0.0098 | 0.0128 | 0.0203 | 0.0288 | 0.0421 | 0.0556 | 20% |
| F–F | 3.074 | 1 | 0.0083 | 0.0106 | 0.0162 | 0.0227 | 0.0330 | 0.0434 | 17% |
| F–F | 3.074 | 1 | 0.0059 | 0.0072 | 0.0104 | 0.0141 | 0.0201 | 0.0263 | 38% |
| F–F | 3.079 | 1 | 0.0085 | 0.0118 | 0.0189 | 0.0267 | 0.0390 | 0.0514 | 18% |
| F–F | 3.096 | 1 | 0.0098 | 0.0136 | 0.0220 | 0.0314 | 0.0460 | 0.0608 | 14% |
| F–F | 3.102 | 1 | 0.0099 | 0.0148 | 0.0246 | 0.0352 | 0.0517 | 0.0684 | 17% |
| F–F | 3.114 | 1 | 0.0093 | 0.0129 | 0.0207 | 0.0295 | 0.0431 | 0.0569 | 12% |
| F–F | 3.118 | 1 | 0.0098 | 0.0139 | 0.0226 | 0.0323 | 0.0473 | 0.0626 | 13% |
| F–F | 3.125 | 1 | 0.0073 | 0.0100 | 0.0155 | 0.0217 | 0.0315 | 0.0415 | 20% |
| F–F | 3.137 | 1 | 0.0082 | 0.0128 | 0.0209 | 0.0297 | 0.0434 | 0.0574 | 14% |
| F–F | 3.145 | 1 | 0.0060 | 0.0081 | 0.0123 | 0.0170 | 0.0245 | 0.0321 | 30% |
| F–F | 3.146 | 1 | 0.0070 | 0.0092 | 0.0141 | 0.0196 | 0.0282 | 0.0371 | 16% |
| F–F | 3.154 | 1 | 0.0081 | 0.0102 | 0.0154 | 0.0215 | 0.0312 | 0.0410 | 17% |
| F–F | 3.162 | 1 | 0.0091 | 0.0151 | 0.0255 | 0.0367 | 0.0540 | 0.0714 | 5% |
| F–F | 3.167 | 1 | 0.0074 | 0.0108 | 0.0171 | 0.0241 | 0.0350 | 0.0462 | 4% |
| F–F | 3.172 | 1 | 0.0079 | 0.0122 | 0.0199 | 0.0282 | 0.0412 | 0.0545 | 12% |
| F–F | 3.182 | 1 | 0.0105 | 0.0181 | 0.0314 | 0.0454 | 0.0670 | 0.0888 | 6% |
| F–F | 3.214 | 1 | 0.0075 | 0.0102 | 0.0160 | 0.0225 | 0.0326 | 0.0429 | 19% |
| F–F | 3.217 | 1 | 0.0089 | 0.0127 | 0.0206 | 0.0293 | 0.0428 | 0.0565 | 21% |
| F–F | 3.237 | 1 | 0.0096 | 0.0153 | 0.0256 | 0.0368 | 0.0541 | 0.0716 | 35% |
| F–F | 3.240 | 1 | 0.0061 | 0.0083 | 0.0127 | 0.0176 | 0.0253 | 0.0332 | 23% |
| F–F | 3.254 | 1 | 0.0099 | 0.0141 | 0.0230 | 0.0328 | 0.0481 | 0.0636 | 9% |
| Pr–F | 2.312 | 1 | 0.0026 | 0.0028 | 0.0035 | 0.0045 | 0.0061 | 0.0078 | 69% |
| Pr–F | 2.317 | 1 | 0.0026 | 0.0028 | 0.0035 | 0.0044 | 0.0061 | 0.0078 | 70% |
| Pr–F | 2.324 | 1 | 0.0027 | 0.0030 | 0.0038 | 0.0050 | 0.0069 | 0.0088 | 66% |
| Pr–F | 2.336 | 1 | 0.0031 | 0.0037 | 0.0051 | 0.0068 | 0.0096 | 0.0124 | 77% |
| Pr–F | 2.337 | 1 | 0.0029 | 0.0033 | 0.0043 | 0.0056 | 0.0078 | 0.0102 | 68% |
| Pr–F | 2.342 | 1 | 0.0030 | 0.0033 | 0.0042 | 0.0055 | 0.0076 | 0.0099 | 63% |
| Pr–F | 2.346 | 1 | 0.0029 | 0.0031 | 0.0040 | 0.0052 | 0.0072 | 0.0093 | 67% |
| Pr–F | 2.346 | 1 | 0.0033 | 0.0036 | 0.0046 | 0.0061 | 0.0084 | 0.0110 | 61% |
| Pr–F | 2.365 | 1 | 0.0031 | 0.0033 | 0.0043 | 0.0055 | 0.0077 | 0.0100 | 70% |
| Pr–F | 2.367 | 1 | 0.0030 | 0.0033 | 0.0044 | 0.0058 | 0.0081 | 0.0105 | 63% |
| Pr–F | 2.379 | 1 | 0.0033 | 0.0037 | 0.0049 | 0.0065 | 0.0090 | 0.0118 | 65% |
| Pr–F | 2.386 | 1 | 0.0029 | 0.0034 | 0.0047 | 0.0063 | 0.0088 | 0.0114 | 63% |
| Pr–F | 2.469 | 1 | 0.0038 | 0.0047 | 0.0069 | 0.0094 | 0.0135 | 0.0177 | 49% |
| Pr–F | 2.475 | 1 | 0.0041 | 0.0050 | 0.0073 | 0.0101 | 0.0144 | 0.0190 | 54% |
| Pr–F | 2.632 | 1 | 0.0053 | 0.0074 | 0.0119 | 0.0170 | 0.0248 | 0.0328 | 16% |
| Pr–F | 2.660 | 1 | 0.0057 | 0.0082 | 0.0134 | 0.0192 | 0.0281 | 0.0372 | 21% |
| Pr–F | 2.777 | 1 | 0.0064 | 0.0099 | 0.0168 | 0.0242 | 0.0356 | 0.0472 | 10% |
| Pr–F | 3.018 | 1 | 0.0107 | 0.0270 | 0.0510 | 0.0756 | 0.1127 | 0.1499 | −22% |
| Tb–F | 2.222 | 1 | 0.0023 | 0.0025 | 0.0031 | 0.0039 | 0.0053 | 0.0068 | 72% |
| Tb–F | 2.223 | 1 | 0.0024 | 0.0026 | 0.0032 | 0.0041 | 0.0055 | 0.0071 | 76% |
| Tb–F | 2.232 | 1 | 0.0025 | 0.0027 | 0.0034 | 0.0043 | 0.0058 | 0.0075 | 76% |
| Tb–F | 2.236 | 1 | 0.0026 | 0.0028 | 0.0036 | 0.0046 | 0.0062 | 0.0080 | 70% |
| Tb–F | 2.236 | 1 | 0.0025 | 0.0027 | 0.0034 | 0.0043 | 0.0059 | 0.0076 | 72% |
| Tb–F | 2.236 | 1 | 0.0025 | 0.0027 | 0.0033 | 0.0042 | 0.0057 | 0.0073 | 71% |
| Tb–F | 2.239 | 1 | 0.0028 | 0.0030 | 0.0038 | 0.0048 | 0.0066 | 0.0085 | 76% |
| Tb–F | 2.273 | 1 | 0.0029 | 0.0032 | 0.0041 | 0.0053 | 0.0074 | 0.0096 | 71% |
| Tb–F | 2.274 | 1 | 0.0030 | 0.0032 | 0.0040 | 0.0052 | 0.0072 | 0.0093 | 66% |
| Tb–F | 2.275 | 1 | 0.0030 | 0.0032 | 0.0040 | 0.0051 | 0.0071 | 0.0092 | 67% |
| Tb–F | 2.276 | 1 | 0.0031 | 0.0035 | 0.0047 | 0.0063 | 0.0088 | 0.0114 | 75% |
| Tb–F | 2.277 | 1 | 0.0028 | 0.0032 | 0.0041 | 0.0054 | 0.0075 | 0.0097 | 63% |
| Tb–F | 2.303 | 1 | 0.0030 | 0.0034 | 0.0044 | 0.0058 | 0.0081 | 0.0105 | 65% |
| Tb–F | 2.304 | 1 | 0.0031 | 0.0035 | 0.0047 | 0.0062 | 0.0087 | 0.0112 | 63% |
| Hf–F | 1.998 | 1 | 0.0019 | 0.0020 | 0.0022 | 0.0025 | 0.0032 | 0.0039 | 84% |
| Hf–F | 2.002 | 1 | 0.0019 | 0.0020 | 0.0022 | 0.0025 | 0.0032 | 0.0040 | 82% |
| Hf–F | 2.004 | 1 | 0.0020 | 0.0021 | 0.0023 | 0.0027 | 0.0034 | 0.0043 | 82% |
| Hf–F | 2.012 | 1 | 0.0020 | 0.0021 | 0.0023 | 0.0027 | 0.0034 | 0.0043 | 83% |
| Hf–F | 2.014 | 1 | 0.0020 | 0.0021 | 0.0023 | 0.0026 | 0.0034 | 0.0043 | 81% |
| Hf–F | 2.014 | 1 | 0.0020 | 0.0020 | 0.0023 | 0.0026 | 0.0034 | 0.0042 | 83% |
| Hf–F | 2.015 | 1 | 0.0021 | 0.0021 | 0.0023 | 0.0027 | 0.0035 | 0.0043 | 82% |
| Hf–F | 2.020 | 1 | 0.0021 | 0.0022 | 0.0024 | 0.0029 | 0.0037 | 0.0047 | 80% |
| Hf–F | 2.020 | 1 | 0.0021 | 0.0022 | 0.0024 | 0.0028 | 0.0036 | 0.0045 | 81% |
| Hf–F | 2.022 | 1 | 0.0020 | 0.0021 | 0.0023 | 0.0028 | 0.0036 | 0.0045 | 82% |
| Hf–F | 2.023 | 1 | 0.0021 | 0.0021 | 0.0023 | 0.0028 | 0.0036 | 0.0045 | 80% |
| Hf–F | 2.032 | 1 | 0.0021 | 0.0022 | 0.0024 | 0.0028 | 0.0037 | 0.0046 | 80% |
| Hf–F | 2.034 | 1 | 0.0022 | 0.0023 | 0.0026 | 0.0031 | 0.0040 | 0.0051 | 77% |
| Hf–F | 2.034 | 1 | 0.0021 | 0.0022 | 0.0024 | 0.0029 | 0.0037 | 0.0047 | 81% |
| Hf–F | 2.036 | 1 | 0.0022 | 0.0023 | 0.0026 | 0.0031 | 0.0041 | 0.0052 | 75% |
| Hf–F | 2.040 | 1 | 0.0022 | 0.0023 | 0.0025 | 0.0030 | 0.0039 | 0.0050 | 77% |
| Hf–F | 2.062 | 1 | 0.0024 | 0.0024 | 0.0028 | 0.0034 | 0.0045 | 0.0057 | 82% |
| Hf–F | 2.065 | 1 | 0.0024 | 0.0025 | 0.0028 | 0.0034 | 0.0045 | 0.0058 | 80% |
| Hf–F | 2.065 | 1 | 0.0023 | 0.0024 | 0.0028 | 0.0034 | 0.0045 | 0.0057 | 71% |
| Hf–F | 2.071 | 1 | 0.0025 | 0.0026 | 0.0030 | 0.0037 | 0.0049 | 0.0063 | 82% |
| Hf–F | 2.075 | 1 | 0.0024 | 0.0025 | 0.0028 | 0.0034 | 0.0045 | 0.0058 | 71% |
| Hf–F | 2.078 | 1 | 0.0024 | 0.0026 | 0.0030 | 0.0037 | 0.0049 | 0.0062 | 71% |
| Hf–F | 2.086 | 1 | 0.0026 | 0.0027 | 0.0031 | 0.0039 | 0.0052 | 0.0067 | 79% |
| Hf–F | 2.088 | 1 | 0.0025 | 0.0027 | 0.0033 | 0.0041 | 0.0055 | 0.0071 | 67% |
| Hf–F | 2.130 | 1 | 0.0029 | 0.0030 | 0.0037 | 0.0047 | 0.0065 | 0.0084 | 74% |
| Hf–F | 2.145 | 1 | 0.0029 | 0.0031 | 0.0039 | 0.0050 | 0.0069 | 0.0089 | 67% |
| Hf–F | 2.164 | 1 | 0.0030 | 0.0033 | 0.0042 | 0.0055 | 0.0076 | 0.0098 | 66% |
| Hf–F | 2.172 | 1 | 0.0030 | 0.0033 | 0.0042 | 0.0055 | 0.0076 | 0.0099 | 64% |

Where a shell is narrow, a measurement sees its thermal σ² and the static variance of its lengths added together. By kind, and split at any gap of over 0.2 Å, these are:

| Pair | Contacts in the primitive cell | Mean length (Å) | Static variance (Å²) | Thermal σ² at 20 K (Å²) | At 300 K | Range of lengths (Å) | Range of σ² at 300 K |
| --- | --- | --- | --- | --- | --- | --- | --- |
| F–F | 145 | 2.824 | 0.0468 | 0.0070 | 0.0184 | 2.424 to 3.254 | 0.0067 to 0.0454 |
| Pr–F from 2.31 Å | 17 | 2.422 | 0.0180 | 0.0036 | 0.0086 | 2.312 to 2.777 | 0.0044 to 0.0242 |
| Pr–F from 3.02 Å | 1 | 3.018 | 0.0000 | 0.0107 | 0.0756 | 3.018 to 3.018 | 0.0756 to 0.0756 |
| Tb–F | 14 | 2.258 | 0.0008 | 0.0028 | 0.0050 | 2.222 to 2.304 | 0.0039 to 0.0063 |
| Hf–F | 28 | 2.054 | 0.0023 | 0.0023 | 0.0034 | 1.998 to 2.172 | 0.0025 to 0.0055 |

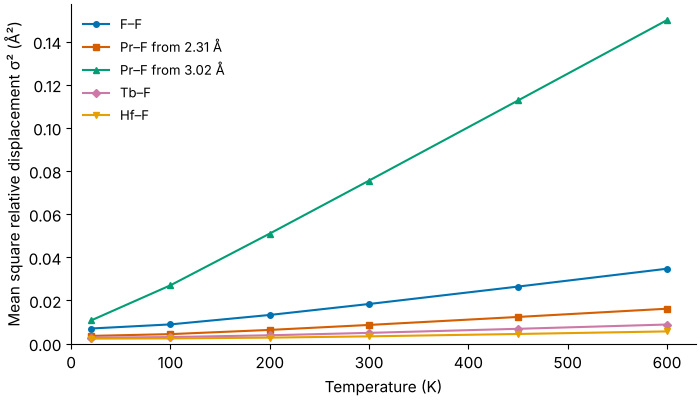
The mean σ² of each kind of near contact in S48. A stiff bond has a small value that rises slowly.

#### Pair distribution

Every pair within 13.5 Å adds a Gaussian of variance σ² at its distance. With ρᵢⱼ(r) the pairs of two elements per Å and per atom, each counted from both of its atoms, ρ the atoms per Å³ and w an element's weight, G(r) = Σ wᵢ·wⱼ·ρᵢⱼ(r)/(⟨w⟩²·r) − 4πr·ρ. Here ρ = 1/13.139. For X-rays w is taken as the atomic number, and for neutrons it is the natural element's scattering length in pymatgen's table. At 300 K, in 1/Å²:

| r (Å) | X-rays | neutrons |
| --- | --- | --- |
| 1.20 | −1.15 | −1.15 |
| 1.30 | −1.24 | −1.24 |
| 1.40 | −1.34 | −1.34 |
| 1.50 | −1.43 | −1.43 |
| 1.60 | −1.53 | −1.53 |
| 1.70 | −1.63 | −1.63 |
| 1.80 | −1.72 | −1.72 |
| 1.90 | −1.39 | −1.43 |
| 2.00 | 3.31 | 2.89 |
| 2.10 | 1.96 | 1.65 |
| 2.20 | 0.81 | 0.61 |
| 2.30 | 1.20 | 0.88 |
| 2.40 | −0.26 | 0.34 |
| 2.50 | −1.28 | 0.89 |
| 2.60 | −1.41 | 1.65 |
| 2.70 | −1.52 | 1.56 |
| 2.80 | −1.73 | 1.05 |
| 2.90 | −1.92 | 0.61 |
| 3.00 | −2.08 | 0.14 |
| 3.10 | −2.22 | −0.45 |
| 3.20 | −2.38 | −1.08 |
| 3.30 | −2.52 | −1.59 |
| 3.40 | −2.59 | −1.94 |
| 3.50 | −2.43 | −2.07 |
| 3.60 | −1.62 | −1.84 |
| 3.70 | −0.10 | −1.27 |
| 3.80 | 1.36 | −0.61 |
| 3.90 | 0.93 | 0.09 |
| 4.00 | 1.38 | 0.66 |
| 4.10 | 5.54 | 1.12 |
| 4.20 | 9.68 | 1.66 |
| 4.30 | 5.76 | 1.05 |
| 4.40 | 0.54 | 0.29 |
| 4.50 | −1.07 | 0.18 |
| 4.60 | −0.83 | 0.48 |
| 4.70 | 1.11 | 1.10 |
| 4.80 | 2.98 | 1.54 |
| 4.90 | 2.23 | 1.19 |
| 5.00 | 0.40 | 0.38 |
| 5.10 | −1.38 | −0.39 |
| 5.20 | −2.82 | −0.92 |
| 5.30 | −3.11 | −1.06 |
| 5.40 | −2.47 | −0.83 |
| 5.50 | −1.95 | −0.52 |
| 5.60 | −1.57 | −0.35 |
| 5.70 | −0.64 | −0.17 |
| 5.80 | −0.01 | −0.17 |
| 5.90 | −0.11 | −0.27 |
| 6.00 | −0.35 | −0.07 |
| 6.10 | −0.36 | 0.20 |
| 6.20 | 0.21 | 0.22 |
| 6.30 | 1.36 | 0.32 |
| 6.40 | 1.40 | 0.41 |
| 6.50 | 0.15 | 0.25 |
| 6.60 | −0.72 | 0.19 |
| 6.70 | −0.65 | 0.33 |
| 6.80 | −0.10 | 0.28 |
| 6.90 | −0.27 | −0.18 |
| 7.00 | −1.60 | −0.84 |
| 7.10 | −2.47 | −1.16 |
| 7.20 | −2.21 | −0.96 |
| 7.30 | −1.37 | −0.53 |
| 7.40 | −1.14 | −0.30 |
| 7.50 | −1.96 | −0.36 |
| 7.60 | −2.44 | −0.42 |
| 7.70 | −1.12 | −0.16 |
| 7.80 | 2.28 | 0.46 |
| 7.90 | 5.67 | 1.11 |
| 8.00 | 7.06 | 1.41 |

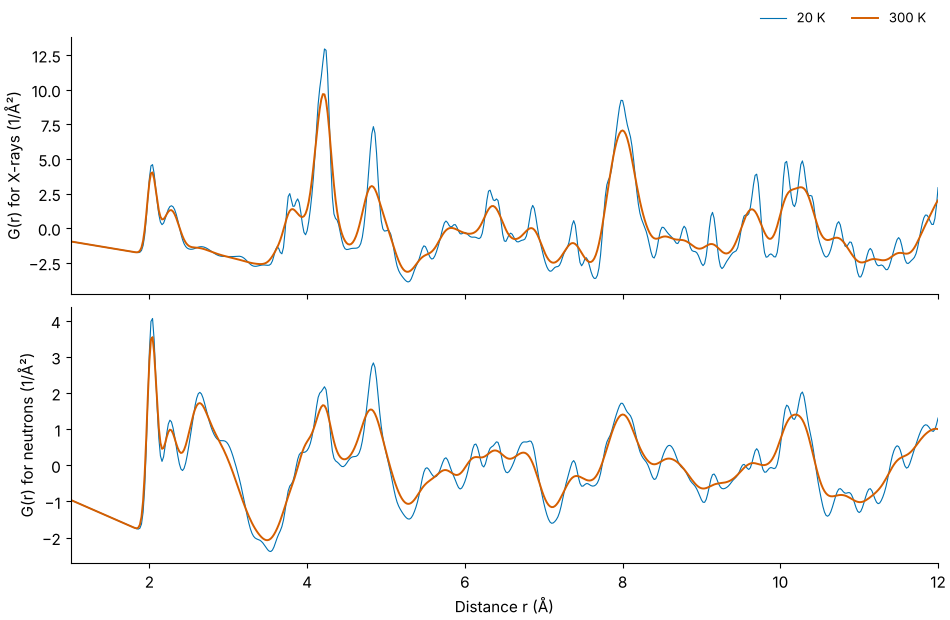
The reduced pair distribution function of S48 at 20 and 300 K, weighted for X-rays and for neutrons. The peaks' widths come from harmonic vibration alone, with no instrument's blur.

#### Kinetic energies and isotopes

An atom's kinetic energy K is half of its share of every mode's energy, and its mean force constant is its mass times its mean square angular frequency. K exceeds the classical 3kT/2 by an amount that, when hot, goes as the force constant over the mass, so among one element's sites the stiffest draws the heavy isotopes most. Modes too soft to count elsewhere are given their classical energy here. For a nominal isotope one unit heavier than the element's mean mass m, whether or not it has one, ln β = (K/kT − 3/2)/(m + 1), to first order in the mass. For the first site below at 300 K that is (46.931/25.852 − 1.5)/(19.00 + 1) = 15.77×10⁻³. Between two phases at equilibrium the difference of their 1000 ln β is the vibrational part of the fractionation, per thousand. In the heaviest elements the nucleus's size matters more.

| Element | Atoms | Nearest neighbour (Å) | K at 20 K (meV) | K at 300 K | K at 600 K | Force constant (N/m) | 1000 ln β at 300 K | At 600 K |
| --- | --- | --- | --- | --- | --- | --- | --- | --- |
| F | 1 | 2.014 | 27.896 | 46.931 | 81.884 | 133 | 15.77 | 4.19 |
| F | 1 | 2.034 | 28.328 | 46.692 | 81.722 | 128 | 15.31 | 4.03 |
| F | 1 | 2.032 | 27.545 | 46.340 | 81.537 | 122 | 14.63 | 3.85 |
| F | 1 | 2.022 | 29.709 | 47.536 | 82.198 | 143 | 16.94 | 4.49 |
| F | 1 | 2.071 | 28.658 | 46.467 | 81.568 | 123 | 14.87 | 3.88 |
| F | 1 | 2.014 | 30.216 | 47.831 | 82.364 | 148 | 17.51 | 4.65 |
| F | 1 | 2.088 | 27.872 | 46.560 | 81.634 | 125 | 15.05 | 3.94 |
| F | 1 | 2.065 | 29.143 | 46.733 | 81.715 | 127 | 15.39 | 4.02 |
| F | 1 | 2.075 | 29.360 | 47.156 | 81.953 | 135 | 16.20 | 4.25 |
| F | 1 | 2.015 | 27.275 | 46.400 | 81.582 | 124 | 14.74 | 3.89 |
| F | 1 | 2.020 | 30.359 | 47.717 | 82.285 | 145 | 17.29 | 4.57 |
| F | 1 | 2.023 | 27.462 | 46.592 | 81.690 | 127 | 15.11 | 4.00 |
| F | 1 | 2.164 | 26.892 | 45.592 | 81.097 | 108 | 13.18 | 3.42 |
| F | 1 | 2.036 | 28.265 | 46.557 | 81.642 | 125 | 15.05 | 3.95 |
| F | 1 | 2.034 | 27.583 | 46.694 | 81.750 | 129 | 15.31 | 4.06 |
| F | 1 | 2.145 | 27.242 | 45.832 | 81.230 | 112 | 13.64 | 3.55 |
| F | 1 | 2.020 | 26.695 | 46.089 | 81.411 | 118 | 14.14 | 3.73 |
| F | 1 | 2.130 | 27.661 | 45.866 | 81.239 | 112 | 13.71 | 3.56 |
| F | 1 | 2.065 | 29.170 | 47.032 | 81.887 | 133 | 15.96 | 4.19 |
| F | 1 | 2.012 | 28.112 | 46.813 | 81.803 | 131 | 15.54 | 4.11 |
| F | 1 | 2.062 | 29.463 | 46.911 | 81.811 | 130 | 15.73 | 4.12 |
| F | 1 | 2.086 | 28.949 | 46.607 | 81.639 | 125 | 15.14 | 3.95 |
| F | 1 | 2.078 | 27.087 | 45.752 | 81.190 | 111 | 13.49 | 3.51 |
| F | 1 | 2.002 | 28.108 | 47.407 | 82.170 | 142 | 16.69 | 4.46 |
| F | 1 | 2.172 | 27.738 | 45.971 | 81.300 | 114 | 13.91 | 3.62 |
| F | 1 | 2.040 | 28.670 | 46.768 | 81.755 | 129 | 15.45 | 4.06 |
| F | 1 | 2.004 | 29.561 | 47.476 | 82.167 | 142 | 16.82 | 4.46 |
| F | 1 | 1.998 | 29.272 | 47.538 | 82.219 | 144 | 16.94 | 4.51 |
| Pr | 1 | 2.312 | 14.085 | 40.926 | 78.652 | 247 | 0.59 | 0.15 |
| Pr | 1 | 2.317 | 13.623 | 40.763 | 78.568 | 228 | 0.54 | 0.14 |
| Tb | 1 | 2.232 | 13.563 | 40.823 | 78.600 | 265 | 0.49 | 0.13 |
| Tb | 1 | 2.222 | 13.942 | 40.910 | 78.645 | 277 | 0.52 | 0.13 |
| Hf | 1 | 2.004 | 16.444 | 42.061 | 79.258 | 488 | 0.71 | 0.18 |
| Hf | 1 | 2.014 | 16.420 | 42.053 | 79.254 | 487 | 0.71 | 0.18 |
| Hf | 1 | 2.014 | 16.425 | 42.061 | 79.258 | 488 | 0.71 | 0.18 |
| Hf | 1 | 1.998 | 16.698 | 42.184 | 79.326 | 508 | 0.73 | 0.19 |

### Limits

The motion is harmonic, so the peaks are symmetric. These values have no error bar of their own. No separate long-range electric term is added to the phonons, so the splitting of longitudinal from transverse optical modes is missing at Γ and rough near it. The F–F shell has no clear end, as the next distance after 3.254 Å is 3.325 Å. A shell ends at the widest gap in its distances that begins within 1.35 times the shortest. For loose contacts a small change of structure can move that end far, so their counts and means can't be compared between polymorphs. The F–F contacts stop at 3.254 Å, and the next is at 3.325 Å.

## Optical properties of TbPrHf2F14 in polymorph S48

It is one ordered structure, in space group P1.

#### Set-up

The cell has 36 atoms, and these vectors in Å, which fix the axes x, y and z and all fractional coordinates: a₁ = (4.7016, -0.0111, -0.0022); a₂ = (1.9527, 9.9040, 0.0123); a₃ = (2.1168, 1.8618, 9.8853). The 4f electrons of Tb and Pr are kept in the core, so their levels, moments and transitions are left out. The ground state is that of r²SCAN+rVV10 in VASP, at 600 eV on a 5×3×3 mesh, with 284 valence electrons.

```
       N       E                     dE             d eps       ncg     rms          rms(c)
DAV:   1    -0.543568506745E+03   -0.54357E+03   -0.12017E+01 10623   0.146E+01    0.829E+01
DAV:   2    -0.543186524532E+03    0.38198E+00   -0.15839E+00 12180   0.747E+00    0.529E+01
DAV:   3    -0.543192834601E+03   -0.63101E-02   -0.49581E-01 12207   0.288E+00    0.224E+00
DAV:   4    -0.543167411132E+03    0.25423E-01   -0.15823E-01 12315   0.237E+00    0.143E+00
DAV:   5    -0.543166967737E+03    0.44340E-03   -0.12946E-02 12495   0.624E-01    0.147E+00
DAV:   6    -0.543166938797E+03    0.28940E-04   -0.82811E-04 13566   0.180E-01    0.137E-01
DAV:   7    -0.543166921803E+03    0.16993E-04   -0.74218E-05 10416   0.600E-02    0.397E-02
DAV:   8    -0.543166918379E+03    0.34243E-05   -0.16580E-05  6807   0.321E-02
   1 F= -.54316692E+03 E0= -.54316692E+03  d E =-.173186E-38
```

Its density was then held while many empty bands were found on other meshes. ε₂ is the sum of the squared dipoles of all the vertical transitions at each energy, integrated by tetrahedra, and ε₁ follows from it by the Kramers–Kronig relation. This treats electrons and holes as independent, so it has no excitons, no local fields and no transitions that need a phonon. These are the optical run's main settings.

```
ENCUT = 600
NBANDS = 282
ISMEAR = -5
SIGMA = 0.03
METAGGA = R2SCAN
LUSE_VDW = True
BPARAM = 11.95
CPARAM = 0.0093
ICHARG = 11
LOPTICS = True
OMEGAMAX = 120
NEDOS = 12001
CSHIFT = 1e-06
```

#### Convergence

On the 4×2×2 mesh VASP's real part begins with the static tensor:

```
  frequency dependent      REAL DIELECTRIC FUNCTION (independent particle, no local field effects) density-density
     E(ev)        X           Y           Z          XY          YZ          ZX
    0.000000    2.394686    2.463715    2.454417    0.004301   -0.020773   -0.010409
```

On the 5×3×3 mesh VASP's real part begins with the static tensor:

```
  frequency dependent      REAL DIELECTRIC FUNCTION (independent particle, no local field effects) density-density
     E(ev)        X           Y           Z          XY          YZ          ZX
    0.000000    2.414676    2.481080    2.472279    0.003829   -0.020639   -0.010531
```

| Mesh | Distinct points | Bands | Complete to (eV) | Least direct gap (eV) | ε₁(0) along x | Along y | Along z | Mean |
| --- | --- | --- | --- | --- | --- | --- | --- | --- |
| 4×2×2 | 12 | 288 | 28.57 | 7.590 | 2.395 | 2.464 | 2.454 | 2.438 |
| 5×3×3 | 23 | 300 | 29.97 | 7.606 | 2.415 | 2.481 | 2.472 | 2.456 |

A run is complete up to its top band's lowest level, measured from the valence top. VASP rounds the number of bands up to suit its processors, so two meshes can have unlike numbers. The finer mesh is the one used from here on. As a check, the static limit was also summed directly from the dipoles at the mesh's points, as ε = 1 + (8π e²/V) Σ w r²/ΔE, where r² is the squared dipole as a mean over x, y and z, with e² = 14.400 eV Å, V = 460.45 Å³ and w each point's weight with its spins. That gives 2.453, against 2.456 from VASP. Up to 26 eV, where both runs are complete, this sum is 2.269 on the coarser mesh and 2.270 on the finer. The table shows how this sum and the oscillator strengths build up with the transitions' energy.

| Up to (eV) | ε₁(0) so far | Electrons' worth of strength |
| --- | --- | --- |
| 8 | 1.004 | 0.08 |
| 9 | 1.092 | 2.25 |
| 10 | 1.244 | 6.87 |
| 11 | 1.430 | 13.76 |
| 12 | 1.633 | 22.71 |
| 13 | 1.789 | 30.78 |
| 14 | 1.877 | 36.14 |
| 15 | 1.925 | 39.47 |
| 16 | 1.954 | 41.81 |
| 18 | 2.003 | 46.53 |
| 20 | 2.060 | 53.45 |
| 22 | 2.119 | 62.15 |
| 24 | 2.201 | 76.71 |
| 26 | 2.270 | 90.91 |
| 28 | 2.317 | 102.44 |
| 30 | 2.363 | 115.49 |
| all | 2.453 | 155.17 |

A complete set of bands would give about the cell's 284 electrons, so 129 are missing, all in transitions above 29.97 eV. One electron's strength at the energy ΔE adds (4π e² ħ²/mV)/ΔE² = 2.99 eV²/ΔE² to the static permittivity. So the permittivity here is too low, by at most 129 × 2.99/29.97² = 0.43, and by less as far as those transitions lie higher.

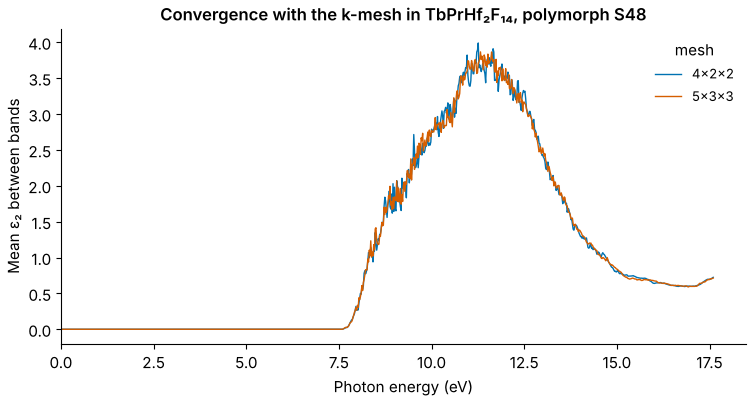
The mean ε₂ of transitions between bands on each k-mesh, as calculated, with no shift and no further smoothing.

#### The gap

The band edges were sought on the finer mesh and in a further run at the held density, at Γ and at the band edges' own points. These are VASP's levels in eV round the gap, where the edges and the least direct gap lie.

```
 k-point     2 :       0.0000    0.0000    0.0000
  band No.  band energies     occupation
    141      -0.4523      2.00000
    142      -0.4069      2.00000
    143       7.2541      0.00000
    144       7.3356      0.00000
 k-point     1 :       0.0000    0.3333    0.3333
  band No.  band energies     occupation
    141      -0.4567      2.00000
    142      -0.4117      2.00000
    143       7.1946      0.00000
    144       7.3168      0.00000
```

So r²SCAN+rVV10 has the valence top at Γ and the conduction bottom at (0, 0.333, 0.333), and its gap is 7.1946 − (-0.4069) = 7.602 eV. The least direct gap is 7.606 eV, at (0, 0.333, 0.333).

A semilocal functional tends to make gaps too narrow, so the levels were calculated again in the hybrid HSE06. A gap needs fewer k-points than a spectrum does. It was run at 500 eV on a 3×2×2 mesh, with the band edges' own points added at no weight where the mesh lacks them. r²SCAN was run first with the same settings and no rVV10, to give the starting orbitals and a gap to compare with.

```
 k-point     1 :       0.0000    0.0000    0.0000
  band No.  band energies     occupation
    141      -0.4431      2.00000
    142      -0.3985      2.00000
    143       7.2765      0.00000
    144       7.3571      0.00000
 k-point     7 :       0.0000    0.5000    0.5000
  band No.  band energies     occupation
    141      -0.4484      2.00000
    142      -0.4042      2.00000
    143       7.2012      0.00000
    144       7.3319      0.00000
```

Its gap is 7.2012 − (-0.3985) = 7.600 eV, and its least direct gap among these few points 7.605 eV. The hybrid then took these settings and cycles.

```
ENCUT = 500
NBANDS = 174
GGA = PE
LHFCALC = True
HFSCREEN = 0.20787
PRECFOCK = Fast
```

```
       N       E                     dE             d eps       ncg     rms          rms(c)
DAV:   1    -0.315819529751E+03   -0.31582E+03   -0.68629E+00  3546   0.104E+01    0.177E+02
DAV:   2    -0.315882662933E+03   -0.63133E-01   -0.47500E-01  4836   0.270E+00    0.181E+02
DAV:   3    -0.315867569926E+03    0.15093E-01   -0.29277E-02  4986   0.636E-01    0.146E+02
DAV:   4    -0.315860372284E+03    0.71976E-02   -0.84657E-03  3678   0.337E-01    0.113E+02
DAV:   5    -0.315857681320E+03    0.26910E-02   -0.42649E-03  3210   0.232E-01    0.866E+01
DAV:   6    -0.315856744695E+03    0.93663E-03   -0.21210E-03  2940   0.185E-01    0.661E+01
DAV:   7    -0.315856454791E+03    0.28990E-03   -0.12154E-03  2490   0.158E-01
   1 F= -.31585645E+03 E0= -.31585645E+03  d E =-.193493E-29
```

These are its levels at every point that was run.

```
 k-point     1 :       0.0000    0.0000    0.0000
  band No.  band energies     occupation
    141      -1.5513      2.00000
    142      -1.5049      2.00000
    143       7.7346      0.00000
    144       7.8329      0.00000
 k-point     2 :       0.3333    0.0000    0.0000
  band No.  band energies     occupation
    141      -1.6661      2.00000
    142      -1.6341      2.00000
    143       7.7227      0.00000
    144       7.8245      0.00000
 k-point     3 :       0.0000    0.5000    0.0000
  band No.  band energies     occupation
    141      -1.5609      2.00000
    142      -1.5105      2.00000
    143       7.6802      0.00000
    144       7.8191      0.00000
 k-point     4 :       0.3333    0.5000    0.0000
  band No.  band energies     occupation
    141      -1.6715      2.00000
    142      -1.6424      2.00000
    143       7.7518      0.00000
    144       7.7975      0.00000
 k-point     5 :       0.0000    0.0000    0.5000
  band No.  band energies     occupation
    141      -1.5610      2.00000
    142      -1.5239      2.00000
    143       7.7607      0.00000
    144       7.8068      0.00000
 k-point     6 :       0.3333    0.0000    0.5000
  band No.  band energies     occupation
    141      -1.6538      2.00000
    142      -1.6343      2.00000
    143       7.7788      0.00000
    144       7.8391      0.00000
 k-point     7 :       0.0000    0.5000    0.5000
  band No.  band energies     occupation
    141      -1.5578      2.00000
    142      -1.5106      2.00000
    143       7.6487      0.00000
    144       7.7923      0.00000
 k-point     8 :       0.3333    0.5000    0.5000
  band No.  band energies     occupation
    141      -1.6674      2.00000
    142      -1.6431      2.00000
    143       7.7580      0.00000
    144       7.8191      0.00000
 k-point     9 :       0.0000    0.3333    0.3333
  band No.  band energies     occupation
    141      -1.5562      2.00000
    142      -1.5094      2.00000
    143       7.6689      0.00000
    144       7.7999      0.00000
```

The valence top lies at Γ and the conduction bottom at (0, 0.5, 0.5), so the gap is 7.6487 − (-1.5049) = 9.154 eV. Among these points the least direct gap is 9.159 eV, at (0, 0.5, 0.5). At the same settings the hybrid thus changes the gap by +1.554 eV. Those settings, with no rVV10, a lower cutoff and fewer points, take the gap from r²SCAN+rVV10's 7.602 to 7.600 eV, which no error bar here covers. Against the gap of the spectrum's own bands, HSE06's lies 9.1536 − 7.6015 = 1.5521 eV higher. Moving all their empty levels up by that puts their least direct gap at 7.606 + 1.552 = 9.16 eV.

For an error bar both were run again on a 2×1×1 mesh. First r²SCAN, then HSE06:

```
 k-point     1 :       0.0000    0.0000    0.0000
  band No.  band energies     occupation
    141      -0.4426      2.00000
    142      -0.3980      2.00000
    143       7.2766      0.00000
    144       7.3572      0.00000
 k-point     3 :       0.0000    0.3333    0.3333
  band No.  band energies     occupation
    141      -0.4467      2.00000
    142      -0.4025      2.00000
    143       7.2185      0.00000
    144       7.3389      0.00000
```

```
 k-point     1 :       0.0000    0.0000    0.0000
  band No.  band energies     occupation
    141      -1.5550      2.00000
    142      -1.5085      2.00000
    143       7.7374      0.00000
    144       7.8355      0.00000
 k-point     3 :       0.0000    0.3333    0.3333
  band No.  band energies     occupation
    141      -1.5617      2.00000
    142      -1.5147      2.00000
    143       7.6700      0.00000
    144       7.8007      0.00000
```

Here the gaps are 7.2185 − (-0.3980) = 7.616 eV and 7.6700 − (-1.5085) = 9.178 eV, so the hybrid's change is +1.562 eV. HSE06's gaps on the two meshes differ by |9.1536 − 9.1785| = 0.0249 eV.

Heavy atoms' orbitals make up part of the band edges, so r²SCAN was also run with spinors and spin–orbit coupling, self-consistently on a 3×2×2 mesh with the band edges' own points added. Without the coupling it gave edges that are already printed above. These are the edges with it, where each level holds one electron.

```
 k-point     1 :       0.0000    0.0000    0.0000
  band No.  band energies     occupation
    281      -0.4438      1.00000
    282      -0.4438      1.00000
    283      -0.3995      1.00000
    284      -0.3994      1.00000
    285       7.2032      0.00000
    286       7.2032      0.00000
    287       7.2724      0.00000
    288       7.2724      0.00000
 k-point    10 :       0.0000    0.5000    0.5000
  band No.  band energies     occupation
    281      -0.4492      1.00000
    282      -0.4492      1.00000
    283      -0.4052      1.00000
    284      -0.4052      1.00000
    285       7.1303      0.00000
    286       7.1303      0.00000
    287       7.2679      0.00000
    288       7.2679      0.00000
```

The gap goes from 7.2012 − (-0.3985) = 7.600 eV to 7.1303 − (-0.3994) = 7.530 eV, a change of -0.070 eV. Added to HSE06's gap, that gives 9.08 eV. The spectrum below leaves the coupling out.

#### Which transitions are allowed

A transition's oscillator strength along an axis is f = ΔE |r|² / (ħ²/2m), with r the dipole between its two states, read from VASP's file WAVEDER. It is added up over degenerate levels, for one spin. ħ²/2m is 3.810 eV Å². Here and below, physical constants are CODATA's. V1 is the highest filled band and C1 the lowest empty one. Here a transition counts as allowed if f reaches 0.05 along some axis, as forbidden if it stays under 0.001, and as weak in between. These are the lowest at the points of the further run, among those from at most the 11 highest filled bands to at most the 7 lowest empty ones, with r²SCAN+rVV10's own energies.

At (0, 0.333, 0.333):

| ΔE (eV) | From | To | r² along x, y, z (Å²) | f along x | f along y | f along z | Kind |
| --- | --- | --- | --- | --- | --- | --- | --- |
| 7.606 | V1 (F p 99%) | C1 (Hf d 74%) | 0.0029, 0.0020, 0.0032 | 0.0057 | 0.0040 | 0.0064 | weak |
| 7.651 | V2 (F p 99%) | C1 (Hf d 74%) | 0.0011, 0.0007, 0.0002 | 0.0021 | 0.0014 | 0.0003 | weak |
| 7.728 | V1 (F p 99%) | C2 (Hf d 75% and F p 11%) | 0.0004, 0.0000, 0.0004 | 0.0008 | 0.0000 | 0.0008 | forbidden |
| 7.739 | V3 (F p 99%) | C1 (Hf d 74%) | 0.0080, 0.0015, 0.0001 | 0.0162 | 0.0031 | 0.0003 | weak |
| 7.762 | V4 (F p 99%) | C1 (Hf d 74%) | 0.0011, 0.0002, 0.0006 | 0.0023 | 0.0005 | 0.0012 | weak |
| 7.773 | V2 (F p 99%) | C2 (Hf d 75% and F p 11%) | 0.0037, 0.0012, 0.0031 | 0.0076 | 0.0024 | 0.0063 | weak |
| 7.812 | V1 (F p 99%) | C3 (Hf d 74% and F p 11%) | 0.0002, 0.0003, 0.0004 | 0.0005 | 0.0007 | 0.0008 | forbidden |
| 7.818 | V5 (F p 99%) | C1 (Hf d 74%) | 0.0005, 0.0004, 0.0017 | 0.0010 | 0.0008 | 0.0034 | weak |
| 7.857 | V2 (F p 99%) | C3 (Hf d 74% and F p 11%) | 0.0028, 0.0002, 0.0029 | 0.0058 | 0.0005 | 0.0060 | weak |
| 7.861 | V3 (F p 99%) | C2 (Hf d 75% and F p 11%) | 0.0002, 0.0001, 0.0003 | 0.0005 | 0.0002 | 0.0006 | forbidden |
| 7.884 | V4 (F p 99%) | C2 (Hf d 75% and F p 11%) | 0.0009, 0.0021, 0.0005 | 0.0018 | 0.0044 | 0.0011 | weak |
| 7.887 | V1 (F p 99%) | C4 (Hf d 73% and F p 11%) | 0.0006, 0.0001, 0.0012 | 0.0012 | 0.0003 | 0.0026 | weak |

At Γ:

| ΔE (eV) | From | To | r² along x, y, z (Å²) | f along x | f along y | f along z | Kind |
| --- | --- | --- | --- | --- | --- | --- | --- |
| 7.661 | V1 (F p 99%) | C1 (Hf d 74% and F p 11%) | 0.0037, 0.0014, 0.0016 | 0.0075 | 0.0029 | 0.0032 | weak |
| 7.706 | V2 (F p 99%) | C1 (Hf d 74% and F p 11%) | 0.0032, 0.0003, 0.0011 | 0.0064 | 0.0006 | 0.0023 | weak |
| 7.743 | V1 (F p 99%) | C2 (Hf d 77% and F p 12%) | 0.0003, 0.0007, 0.0003 | 0.0006 | 0.0014 | 0.0006 | weak |
| 7.769 | V1 (F p 99%) | C3 (Hf d 75% and F p 10%) | 0.0002, 0.0002, 0.0013 | 0.0005 | 0.0005 | 0.0027 | weak |
| 7.788 | V2 (F p 99%) | C2 (Hf d 77% and F p 12%) | 0.0013, 0.0000, 0.0021 | 0.0027 | 0.0001 | 0.0043 | weak |
| 7.795 | V3 (F p 99%) | C1 (Hf d 74% and F p 11%) | 0.0034, 0.0001, 0.0005 | 0.0071 | 0.0002 | 0.0010 | weak |
| 7.814 | V2 (F p 99%) | C3 (Hf d 75% and F p 10%) | 0.0035, 0.0003, 0.0000 | 0.0072 | 0.0007 | 0.0000 | weak |
| 7.821 | V4 (F p 99%) | C1 (Hf d 74% and F p 11%) | 0.0000, 0.0002, 0.0009 | 0.0000 | 0.0004 | 0.0018 | weak |
| 7.863 | V1 (F p 99%) | C4 (Hf d 70% and F p 10%) | 0.0000, 0.0006, 0.0016 | 0.0000 | 0.0013 | 0.0033 | weak |
| 7.865 | V5 (F p 99%) | C1 (Hf d 74% and F p 11%) | 0.0002, 0.0002, 0.0002 | 0.0004 | 0.0004 | 0.0004 | forbidden |
| 7.877 | V3 (F p 99%) | C2 (Hf d 77% and F p 12%) | 0.0042, 0.0004, 0.0019 | 0.0087 | 0.0009 | 0.0040 | weak |
| 7.902 | V4 (F p 99%) | C2 (Hf d 77% and F p 12%) | 0.0006, 0.0033, 0.0001 | 0.0012 | 0.0068 | 0.0003 | weak |

The lowest transition, at (0, 0.333, 0.333), goes from F p 99% to Hf d 74%. It is weak, with f = 0.006 along z. None of the transitions listed is allowed.

#### The spectrum

These are rows of VASP's imaginary part, every 0.1 eV and then every 0.5, on the 5×3×3 mesh, from just under the gap, before any shift.

```
  frequency dependent IMAGINARY DIELECTRIC FUNCTION (independent particle, no local field effects) density-density
     E(ev)      X         Y         Z        XY        YZ        ZX
    7.400000    0.000000    0.000000    0.000000    0.000000    0.000000    0.000000
    7.500000    0.000000    0.000000    0.000000    0.000000    0.000000    0.000000
    7.600000    0.000000    0.000000    0.000000    0.000000    0.000000    0.000000
    7.700000    0.041932    0.016958    0.026429    0.012612   -0.013814   -0.011550
    7.800000    0.154807    0.044045    0.059598   -0.029434   -0.023159    0.034252
    7.900000    0.268301    0.138957    0.160459   -0.054971    0.002940    0.041855
    8.000000    0.499240    0.244944    0.311468    0.012547    0.005484    0.083227
    8.100000    0.577356    0.348527    0.509261   -0.055287   -0.062992    0.041665
    8.200000    0.632562    0.799953    0.861403    0.140675    0.055528    0.049552
    8.300000    0.870036    0.909537    0.912425    0.138117   -0.052599    0.023349
    8.400000    1.029111    1.170973    0.948189    0.078476    0.035142   -0.036499
    8.500000    1.431570    1.299418    1.763854   -0.075279    0.363864   -0.510021
    8.600000    1.190501    1.499131    1.354084   -0.013685    0.384221   -0.324025
    8.700000    1.254962    1.717184    1.162698    0.061859    0.264813    0.043634
    8.800000    1.298704    1.982554    1.632891    0.031155    0.220176    0.025001
    8.900000    1.657325    2.078180    1.681256    0.045588    0.133225    0.331663
    9.000000    1.723551    2.588184    1.383820    0.017428   -0.092772    0.002029
    9.100000    1.991414    2.496126    1.708489   -0.053761    0.257460   -0.041252
    9.200000    1.720960    2.436166    1.680893    0.006313    0.294076   -0.187142
    9.300000    2.045316    2.334990    1.967750   -0.107849    0.075492   -0.125215
    9.400000    1.920005    2.352057    2.090332   -0.141126    0.022424   -0.207201
    9.500000    2.029078    2.498779    2.412023   -0.081661    0.007561   -0.235005
    9.600000    2.115654    2.685804    2.282888   -0.107710   -0.222136   -0.166779
    9.700000    2.132445    2.561239    2.516395   -0.140251   -0.336413   -0.150264
    9.800000    2.353276    2.489440    2.570575   -0.170092   -0.391364   -0.134324
    9.900000    2.635433    2.931004    2.837507   -0.154895   -0.566746   -0.066180
   10.000000    2.697683    2.867175    2.812388   -0.036735   -0.492477    0.032978
   10.100000    3.163086    2.827461    2.961861   -0.236909   -0.406973   -0.050207
   10.200000    2.766404    2.686933    3.255625   -0.107673   -0.346265   -0.074012
   10.300000    3.003543    2.639420    3.166942   -0.039940   -0.313898    0.047773
   10.400000    2.689483    2.508364    3.218925   -0.016516   -0.409073   -0.013234
   10.500000    2.751064    2.746621    3.107752   -0.012098   -0.343998   -0.046481
   10.600000    3.539615    3.176770    3.323939   -0.037852   -0.480436    0.127542
   10.700000    3.460878    3.465721    3.149819    0.098722   -0.389445   -0.045990
   10.800000    3.643762    3.469772    3.476518    0.114633   -0.349246    0.023758
   10.900000    3.715021    3.105529    3.487992    0.068891   -0.195861   -0.017590
   11.000000    4.059505    3.559058    3.749161    0.039645   -0.376182    0.045962
   11.100000    4.098462    3.462253    3.505931   -0.006469   -0.231421    0.067827
   11.200000    3.710262    3.503907    3.893340    0.185612   -0.333437   -0.010753
   11.300000    3.887025    3.660251    3.754361   -0.071366   -0.235157    0.087184
   11.400000    3.609851    3.474260    3.655079   -0.003229   -0.112738    0.005791
   11.500000    3.402832    3.595486    3.938104    0.174104   -0.183251   -0.106752
   11.600000    3.299212    3.718472    4.067435    0.034585   -0.094129   -0.117625
   11.700000    3.189100    3.664739    3.966598    0.187681   -0.243450   -0.036548
   11.800000    3.059816    3.580934    3.814028    0.055716   -0.167756   -0.023380
   11.900000    3.060932    3.532226    3.746194    0.105741   -0.051743   -0.069436
   12.000000    3.254240    3.709761    4.015532    0.263948   -0.132715   -0.284057
   12.100000    2.789192    3.247626    3.737200    0.180739   -0.171474   -0.317928
   12.200000    2.804982    3.492209    3.457560    0.225478    0.049018   -0.099845
   12.300000    2.787826    3.167734    3.450298    0.171082   -0.201242   -0.081362
   12.400000    2.953586    3.492455    3.538601    0.261278    0.006719   -0.096933
   12.500000    2.732568    3.338854    3.317898    0.146267    0.002662   -0.037777
   12.600000    2.735015    2.986419    3.213149    0.219410    0.103099    0.016079
   12.700000    2.745268    2.976513    3.105716    0.145691   -0.111889    0.067794
   12.800000    2.427978    2.729417    2.863008    0.143139   -0.129670    0.008665
   12.900000    2.404066    2.475523    2.444926    0.049051    0.092687   -0.024618
   13.000000    2.475695    2.650598    2.528649   -0.003084   -0.062659    0.128101
   13.100000    2.276552    2.388269    2.292124    0.012781    0.073704    0.072216
   13.200000    2.049104    2.401656    2.133259   -0.062013    0.064747    0.003808
   13.300000    1.805746    2.002802    2.081898    0.013493    0.035128    0.002730
   13.400000    1.832608    2.089265    2.076552   -0.009468    0.026132   -0.031814
   13.500000    1.726836    2.075615    1.895919   -0.042228    0.029495    0.010324
   13.600000    1.634983    1.987342    1.898281   -0.100870    0.056914   -0.097343
   13.700000    1.550849    1.709163    1.661184   -0.027350    0.031409   -0.073671
   13.800000    1.457000    1.686638    1.547125    0.025840    0.077389   -0.024256
   13.900000    1.364670    1.480950    1.417467   -0.042161    0.153088   -0.046651
   14.000000    1.335637    1.412962    1.374863   -0.029737    0.142705    0.011779
   14.100000    1.256490    1.350107    1.281374   -0.062315    0.135337    0.019821
   14.200000    1.181782    1.245059    1.174379   -0.083667    0.126119   -0.028722
   14.300000    1.144422    1.275842    1.204393   -0.083810    0.176794   -0.065593
   14.400000    1.051556    1.199610    1.073697   -0.039438    0.180630   -0.064697
   14.500000    1.022167    1.094459    1.002644   -0.035557    0.116706   -0.029692
   14.600000    0.941346    1.055830    0.953473   -0.026805    0.106443   -0.039502
   14.700000    0.942620    1.026137    0.895809   -0.024174    0.058975   -0.037513
   14.800000    0.868709    1.010172    0.886830   -0.034558    0.070836   -0.027454
   14.900000    0.811841    0.991234    0.856889   -0.043602    0.059975   -0.017497
   15.000000    0.792860    0.935824    0.785452   -0.028907    0.020892   -0.010643
   15.100000    0.769280    0.877149    0.730873   -0.026556    0.039040   -0.003296
   15.200000    0.714931    0.797914    0.704110   -0.031501    0.022016   -0.023316
   15.300000    0.670883    0.741740    0.709331   -0.017961    0.031935   -0.019778
   15.400000    0.690262    0.709370    0.717232   -0.001265    0.029438   -0.006513
   15.500000    0.700738    0.694493    0.705850    0.005437    0.016107    0.012850
   15.600000    0.687981    0.690030    0.688476   -0.008381    0.022035    0.004721
   15.700000    0.674150    0.680540    0.689141   -0.010765    0.016974    0.008875
   15.800000    0.691283    0.674100    0.695424   -0.009005    0.012597   -0.003300
   15.900000    0.700689    0.673624    0.699953    0.003457    0.017245   -0.005896
   16.000000    0.703035    0.656166    0.664543   -0.008499   -0.001522   -0.000998
   16.100000    0.688674    0.627299    0.646070   -0.000075   -0.006336    0.009129
   16.200000    0.659289    0.631988    0.649081    0.000663   -0.018652    0.003759
   16.300000    0.629558    0.631259    0.658540    0.017569   -0.014695    0.005988
   16.400000    0.623328    0.624102    0.639955    0.028400   -0.009455    0.019810
   16.500000    0.587825    0.633085    0.611991    0.027062   -0.004578    0.011306
   16.600000    0.590653    0.638138    0.594468    0.014503   -0.000207    0.011391
   16.700000    0.600860    0.630338    0.588194    0.003842    0.003236    0.007964
   16.800000    0.591790    0.612869    0.590329    0.009629    0.008461    0.010523
   16.900000    0.591378    0.599773    0.600024    0.005853    0.010852    0.012784
   17.000000    0.583350    0.583956    0.626134    0.014902    0.003613    0.014643
   17.100000    0.574812    0.593454    0.625553    0.002982    0.008099    0.020676
   17.200000    0.592790    0.616565    0.653666    0.000002    0.001179    0.011364
   17.300000    0.612611    0.645853    0.669152   -0.004747   -0.002153    0.006002
   17.400000    0.646768    0.686988    0.681885    0.010017   -0.007677    0.004272
   17.500000    0.662544    0.702469    0.706477    0.010525   -0.008348   -0.004003
   17.600000    0.679460    0.736224    0.720181    0.014254   -0.025720   -0.009491
   18.000000    0.776256    0.784714    0.749785    0.026214   -0.002906    0.001855
   18.500000    0.833093    0.834551    0.809440   -0.033661    0.002108    0.010056
   19.000000    0.880810    0.852750    0.828014   -0.024562    0.020241   -0.000672
   19.500000    0.839245    0.851841    0.908881   -0.008493    0.039894   -0.020171
   20.000000    0.879839    0.954858    0.955144   -0.022946    0.053835   -0.012110
   20.500000    0.921925    0.972929    0.980763    0.016716    0.066291   -0.016288
   21.000000    0.932072    0.999763    0.937079    0.029197    0.050478    0.013042
   21.500000    0.938127    1.024507    1.002479    0.008282   -0.024572    0.023240
   22.000000    0.959251    1.078571    0.993413   -0.002688   -0.047848    0.007391
   22.500000    1.158425    1.163329    1.038109    0.051895   -0.021015    0.009254
   23.000000    1.264887    1.074310    1.315044    0.189648   -0.039443   -0.088033
```

Every transition under 30 eV was moved up by the 1.552 eV that brings the gap to HSE06's, with its dipole kept, and ε₁ was found again. That takes the mean static permittivity from 2.46 to 2.31, with principal values from 2.27 to 2.35.

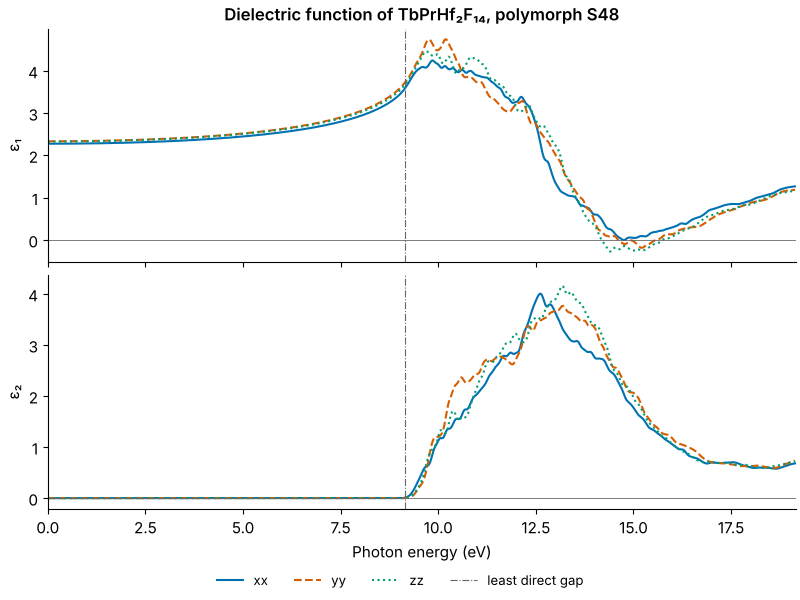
The real (top) and imaginary (bottom) diagonal parts of the dielectric tensor from independent transitions in r²SCAN+rVV10, moved up by 1.55 eV to HSE06's gap, smoothed by 0.05 eV.

The table gives the tensor that results, in the axes above, each value as a mean over 0.02 eV. The complex index is n + ik = √ε, the absorption coefficient is α = 4πk/λ, and the reflectance face on is |(√ε − 1)/(√ε + 1)|². In the table n, k and α are those of the mean of the tensor's diagonal, and R is the mean over its three principal polarisations.

| Energy (eV) | ε₁ xx | ε₁ yy | ε₁ zz | ε₁ xy | ε₁ xz | ε₁ yz | ε₂ xx | ε₂ yy | ε₂ zz | ε₂ xy | ε₂ xz | ε₂ yz | n | k | α (1/µm) | R (%) |
| --- | --- | --- | --- | --- | --- | --- | --- | --- | --- | --- | --- | --- | --- | --- | --- | --- |
| 0.0 | 2.28 | 2.33 | 2.33 | 0.00 | -0.01 | -0.02 | 0.00 | 0.00 | 0.00 | 0.00 | 0.00 | 0.00 | 1.520 | 0.000 | 0.00 | 4.3 |
| 0.5 | 2.28 | 2.33 | 2.33 | 0.00 | -0.01 | -0.02 | 0.00 | 0.00 | 0.00 | 0.00 | 0.00 | 0.00 | 1.521 | 0.000 | 0.00 | 4.3 |
| 1.0 | 2.28 | 2.34 | 2.33 | 0.00 | -0.01 | -0.02 | 0.00 | 0.00 | 0.00 | 0.00 | 0.00 | 0.00 | 1.522 | 0.000 | 0.00 | 4.3 |
| 1.5 | 2.29 | 2.35 | 2.34 | 0.00 | -0.01 | -0.02 | 0.00 | 0.00 | 0.00 | 0.00 | 0.00 | 0.00 | 1.525 | 0.000 | 0.00 | 4.3 |
| 2.0 | 2.30 | 2.36 | 2.35 | 0.00 | -0.01 | -0.02 | 0.00 | 0.00 | 0.00 | 0.00 | 0.00 | 0.00 | 1.529 | 0.000 | 0.00 | 4.4 |
| 2.5 | 2.31 | 2.37 | 2.37 | 0.00 | -0.01 | -0.02 | 0.00 | 0.00 | 0.00 | 0.00 | 0.00 | 0.00 | 1.533 | 0.000 | 0.00 | 4.4 |
| 3.0 | 2.33 | 2.39 | 2.38 | 0.00 | -0.01 | -0.02 | 0.00 | 0.00 | 0.00 | 0.00 | 0.00 | 0.00 | 1.539 | 0.000 | 0.00 | 4.5 |
| 3.5 | 2.35 | 2.42 | 2.41 | 0.00 | -0.01 | -0.02 | 0.00 | 0.00 | 0.00 | 0.00 | 0.00 | 0.00 | 1.546 | 0.000 | 0.00 | 4.6 |
| 4.0 | 2.38 | 2.44 | 2.43 | 0.00 | -0.01 | -0.02 | 0.00 | 0.00 | 0.00 | 0.00 | 0.00 | 0.00 | 1.555 | 0.000 | 0.00 | 4.7 |
| 4.5 | 2.41 | 2.48 | 2.47 | 0.00 | -0.01 | -0.02 | 0.00 | 0.00 | 0.00 | 0.00 | 0.00 | 0.00 | 1.566 | 0.000 | 0.00 | 4.9 |
| 5.0 | 2.45 | 2.52 | 2.51 | 0.00 | -0.01 | -0.02 | 0.00 | 0.00 | 0.00 | 0.00 | 0.00 | 0.00 | 1.578 | 0.000 | 0.00 | 5.0 |
| 5.5 | 2.49 | 2.57 | 2.55 | 0.00 | -0.01 | -0.02 | 0.00 | 0.00 | 0.00 | 0.00 | 0.00 | 0.00 | 1.593 | 0.000 | 0.00 | 5.2 |
| 6.0 | 2.55 | 2.63 | 2.61 | 0.00 | -0.01 | -0.02 | 0.00 | 0.00 | 0.00 | 0.00 | 0.00 | 0.00 | 1.611 | 0.000 | 0.00 | 5.5 |
| 6.5 | 2.61 | 2.70 | 2.68 | 0.00 | -0.01 | -0.02 | 0.00 | 0.00 | 0.00 | 0.00 | 0.00 | 0.00 | 1.632 | 0.000 | 0.00 | 5.8 |
| 7.0 | 2.69 | 2.79 | 2.77 | 0.00 | -0.01 | -0.03 | 0.00 | 0.00 | 0.00 | 0.00 | 0.00 | 0.00 | 1.658 | 0.000 | 0.00 | 6.1 |
| 7.5 | 2.80 | 2.90 | 2.87 | 0.00 | -0.02 | -0.03 | 0.00 | 0.00 | 0.00 | 0.00 | 0.00 | 0.00 | 1.690 | 0.000 | 0.00 | 6.6 |
| 8.0 | 2.93 | 3.04 | 3.02 | 0.00 | -0.02 | -0.03 | 0.00 | 0.00 | 0.00 | 0.00 | 0.00 | 0.00 | 1.731 | 0.000 | 0.00 | 7.2 |
| 8.2 | 3.00 | 3.12 | 3.09 | 0.01 | -0.02 | -0.03 | 0.00 | 0.00 | 0.00 | 0.00 | 0.00 | 0.00 | 1.751 | 0.000 | 0.00 | 7.5 |
| 8.3 | 3.04 | 3.16 | 3.12 | 0.01 | -0.02 | -0.03 | 0.00 | 0.00 | 0.00 | 0.00 | 0.00 | 0.00 | 1.762 | 0.000 | 0.00 | 7.6 |
| 8.4 | 3.08 | 3.20 | 3.17 | 0.01 | -0.02 | -0.03 | 0.00 | 0.00 | 0.00 | 0.00 | 0.00 | 0.00 | 1.774 | 0.000 | 0.00 | 7.8 |
| 8.5 | 3.12 | 3.25 | 3.21 | 0.01 | -0.02 | -0.03 | 0.00 | 0.00 | 0.00 | 0.00 | 0.00 | 0.00 | 1.787 | 0.000 | 0.00 | 8.0 |
| 8.6 | 3.17 | 3.30 | 3.26 | 0.01 | -0.02 | -0.03 | 0.00 | 0.00 | 0.00 | 0.00 | 0.00 | 0.00 | 1.801 | 0.000 | 0.00 | 8.2 |
| 8.7 | 3.22 | 3.36 | 3.32 | 0.01 | -0.02 | -0.03 | 0.00 | 0.00 | 0.00 | 0.00 | 0.00 | 0.00 | 1.816 | 0.000 | 0.00 | 8.4 |
| 8.8 | 3.28 | 3.42 | 3.38 | 0.01 | -0.02 | -0.03 | 0.00 | 0.00 | 0.00 | 0.00 | 0.00 | 0.00 | 1.833 | 0.000 | 0.00 | 8.6 |
| 8.9 | 3.35 | 3.49 | 3.44 | 0.01 | -0.02 | -0.03 | 0.00 | 0.00 | 0.00 | 0.00 | 0.00 | 0.00 | 1.851 | 0.000 | 0.00 | 8.9 |
| 9.0 | 3.43 | 3.57 | 3.52 | 0.01 | -0.02 | -0.03 | 0.00 | 0.00 | 0.00 | 0.00 | 0.00 | 0.00 | 1.873 | 0.000 | 0.00 | 9.2 |
| 9.1 | 3.52 | 3.67 | 3.61 | 0.01 | -0.02 | -0.03 | 0.00 | 0.00 | 0.00 | 0.00 | 0.00 | 0.00 | 1.898 | 0.000 | 0.00 | 9.6 |
| 9.2 | 3.66 | 3.79 | 3.73 | 0.01 | -0.02 | -0.03 | 0.02 | 0.01 | 0.01 | 0.01 | -0.01 | -0.01 | 1.930 | 0.004 | 0.38 | 10.1 |
| 9.3 | 3.82 | 3.93 | 3.87 | -0.02 | 0.00 | -0.02 | 0.06 | 0.02 | 0.03 | 0.00 | 0.00 | -0.01 | 1.967 | 0.010 | 0.90 | 10.6 |
| 9.4 | 3.95 | 4.11 | 4.04 | -0.01 | -0.01 | 0.00 | 0.17 | 0.07 | 0.09 | -0.02 | 0.04 | -0.01 | 2.009 | 0.028 | 2.65 | 11.3 |
| 9.5 | 4.01 | 4.28 | 4.20 | 0.04 | -0.03 | 0.00 | 0.38 | 0.23 | 0.23 | -0.08 | 0.07 | 0.00 | 2.042 | 0.068 | 6.58 | 11.8 |
| 9.6 | 4.11 | 4.44 | 4.38 | 0.05 | -0.09 | -0.01 | 0.60 | 0.31 | 0.38 | -0.02 | 0.03 | -0.01 | 2.079 | 0.103 | 10.04 | 12.4 |
| 9.7 | 4.02 | 4.69 | 4.53 | 0.14 | -0.15 | 0.09 | 0.60 | 0.51 | 0.64 | 0.00 | 0.03 | -0.02 | 2.106 | 0.139 | 13.63 | 12.8 |
| 9.8 | 4.20 | 4.75 | 4.35 | 0.05 | -0.07 | 0.03 | 0.65 | 0.99 | 0.85 | 0.16 | -0.01 | 0.04 | 2.114 | 0.196 | 19.44 | 13.1 |
| 9.9 | 4.19 | 4.55 | 4.35 | -0.07 | -0.20 | 0.12 | 1.02 | 1.26 | 1.05 | 0.17 | 0.00 | 0.10 | 2.106 | 0.263 | 26.42 | 13.3 |
| 10.0 | 4.18 | 4.49 | 4.56 | -0.07 | -0.20 | 0.23 | 1.08 | 1.21 | 1.16 | -0.14 | -0.24 | 0.28 | 2.117 | 0.272 | 27.54 | 13.5 |
| 10.1 | 3.98 | 4.57 | 4.14 | 0.10 | 0.04 | -0.04 | 1.06 | 1.25 | 1.26 | -0.07 | -0.17 | 0.29 | 2.077 | 0.286 | 29.30 | 13.0 |
| 10.2 | 4.15 | 4.85 | 4.19 | 0.08 | 0.30 | -0.09 | 1.42 | 1.66 | 1.22 | 0.12 | -0.14 | 0.26 | 2.124 | 0.337 | 34.85 | 14.0 |
| 10.3 | 4.02 | 4.49 | 4.34 | -0.05 | 0.11 | -0.27 | 1.28 | 1.99 | 1.65 | 0.02 | 0.07 | 0.34 | 2.106 | 0.389 | 40.61 | 14.1 |
| 10.4 | 4.11 | 4.47 | 4.02 | -0.06 | 0.11 | -0.38 | 1.51 | 2.25 | 1.77 | -0.01 | 0.20 | 0.25 | 2.096 | 0.440 | 46.35 | 14.3 |
| 10.5 | 3.96 | 4.22 | 3.96 | -0.11 | -0.20 | -0.40 | 1.57 | 2.19 | 1.45 | 0.12 | 0.13 | -0.02 | 2.056 | 0.422 | 44.91 | 13.6 |
| 10.6 | 4.14 | 3.95 | 4.11 | -0.06 | -0.15 | -0.09 | 1.52 | 2.50 | 1.69 | 0.07 | -0.06 | -0.15 | 2.068 | 0.460 | 49.41 | 14.1 |
| 10.7 | 3.90 | 3.85 | 4.20 | -0.08 | -0.20 | -0.20 | 1.82 | 2.31 | 1.53 | 0.00 | -0.07 | 0.18 | 2.048 | 0.461 | 50.02 | 13.9 |
| 10.8 | 4.03 | 3.81 | 4.42 | -0.10 | -0.04 | -0.38 | 1.90 | 2.39 | 1.77 | 0.01 | -0.04 | 0.08 | 2.080 | 0.486 | 53.21 | 14.5 |
| 10.9 | 3.97 | 3.80 | 4.32 | -0.02 | -0.14 | -0.43 | 2.05 | 2.54 | 2.04 | -0.03 | -0.18 | 0.12 | 2.077 | 0.532 | 58.79 | 14.9 |
| 11.0 | 3.88 | 3.62 | 4.32 | -0.04 | -0.06 | -0.46 | 2.07 | 2.51 | 2.20 | -0.09 | -0.18 | -0.01 | 2.059 | 0.548 | 61.14 | 14.8 |
| 11.1 | 3.83 | 3.78 | 4.13 | -0.06 | 0.00 | -0.48 | 2.07 | 2.39 | 2.33 | 0.04 | -0.10 | 0.08 | 2.054 | 0.551 | 61.99 | 14.7 |
| 11.2 | 3.83 | 3.56 | 4.18 | -0.07 | 0.04 | -0.62 | 2.17 | 2.65 | 2.59 | -0.10 | -0.08 | -0.26 | 2.054 | 0.602 | 68.33 | 15.2 |
| 11.3 | 3.83 | 3.34 | 3.83 | 0.02 | 0.14 | -0.42 | 2.48 | 2.79 | 2.73 | -0.15 | -0.13 | -0.39 | 2.026 | 0.659 | 75.45 | 15.5 |
| 11.4 | 3.74 | 3.40 | 3.73 | 0.04 | 0.11 | -0.35 | 2.46 | 2.68 | 2.54 | -0.12 | -0.09 | -0.47 | 2.008 | 0.638 | 73.76 | 15.0 |
| 11.5 | 3.59 | 3.26 | 3.76 | 0.13 | 0.12 | -0.19 | 2.66 | 2.75 | 2.83 | -0.14 | 0.05 | -0.46 | 2.002 | 0.686 | 80.00 | 15.5 |
| 11.6 | 3.57 | 3.16 | 3.67 | 0.02 | -0.08 | -0.06 | 2.64 | 2.78 | 2.84 | -0.14 | 0.02 | -0.41 | 1.987 | 0.692 | 81.38 | 15.5 |
| 11.7 | 3.37 | 3.09 | 3.62 | 0.07 | 0.05 | -0.05 | 2.80 | 2.71 | 3.01 | -0.10 | -0.12 | -0.34 | 1.969 | 0.721 | 85.45 | 15.6 |
| 11.8 | 3.36 | 2.99 | 3.38 | 0.17 | 0.08 | -0.03 | 2.82 | 2.75 | 2.92 | -0.07 | 0.09 | -0.34 | 1.943 | 0.728 | 87.01 | 15.4 |
| 11.9 | 3.14 | 3.09 | 3.40 | 0.15 | 0.03 | -0.10 | 2.77 | 2.62 | 3.06 | -0.03 | -0.04 | -0.30 | 1.934 | 0.728 | 87.86 | 15.3 |
| 12.0 | 3.23 | 3.22 | 3.01 | 0.12 | -0.02 | -0.02 | 2.91 | 2.70 | 3.26 | 0.04 | 0.00 | -0.28 | 1.933 | 0.765 | 93.00 | 15.9 |
| 12.1 | 3.41 | 3.17 | 2.97 | 0.06 | 0.04 | -0.03 | 2.86 | 2.80 | 2.99 | -0.05 | -0.02 | -0.37 | 1.933 | 0.746 | 91.46 | 15.6 |
| 12.2 | 3.29 | 3.35 | 3.10 | 0.14 | -0.01 | 0.05 | 3.27 | 3.26 | 3.02 | -0.05 | -0.05 | -0.40 | 1.974 | 0.807 | 99.74 | 16.9 |
| 12.3 | 3.24 | 2.96 | 3.24 | 0.14 | 0.05 | 0.16 | 3.34 | 3.29 | 3.14 | 0.14 | 0.06 | -0.23 | 1.959 | 0.831 | 103.60 | 17.1 |
| 12.4 | 3.09 | 2.67 | 3.00 | 0.03 | 0.03 | 0.16 | 3.63 | 3.20 | 3.52 | 0.05 | 0.02 | -0.27 | 1.928 | 0.895 | 112.51 | 17.7 |
| 12.5 | 2.75 | 2.80 | 2.88 | 0.05 | -0.01 | 0.04 | 3.75 | 3.48 | 3.51 | -0.05 | 0.02 | -0.35 | 1.919 | 0.934 | 118.29 | 18.3 |
| 12.6 | 2.42 | 2.59 | 2.62 | 0.11 | -0.08 | 0.19 | 3.97 | 3.46 | 3.45 | 0.00 | 0.12 | -0.25 | 1.867 | 0.971 | 124.00 | 18.5 |
| 12.7 | 1.94 | 2.54 | 2.79 | 0.11 | -0.09 | 0.06 | 3.85 | 3.51 | 3.59 | 0.06 | -0.06 | -0.26 | 1.845 | 0.989 | 127.30 | 18.8 |
| 12.8 | 1.99 | 2.41 | 2.51 | 0.02 | 0.03 | 0.16 | 3.69 | 3.52 | 3.67 | 0.07 | 0.01 | -0.20 | 1.817 | 0.998 | 129.54 | 18.7 |
| 12.9 | 1.58 | 2.11 | 2.35 | 0.07 | -0.10 | 0.21 | 3.78 | 3.62 | 3.94 | -0.04 | 0.06 | -0.36 | 1.774 | 1.065 | 139.24 | 19.7 |
| 13.0 | 1.25 | 1.97 | 2.26 | 0.16 | -0.13 | 0.27 | 3.64 | 3.74 | 3.85 | 0.14 | 0.01 | -0.09 | 1.731 | 1.081 | 142.39 | 20.0 |
| 13.1 | 1.15 | 1.87 | 2.09 | 0.02 | -0.11 | 0.16 | 3.49 | 3.61 | 4.03 | -0.01 | 0.01 | -0.13 | 1.700 | 1.091 | 144.82 | 20.0 |
| 13.2 | 1.15 | 1.58 | 1.63 | 0.16 | 0.04 | 0.08 | 3.28 | 3.75 | 4.23 | 0.03 | -0.19 | -0.22 | 1.655 | 1.134 | 151.76 | 20.6 |
| 13.3 | 1.03 | 1.36 | 1.46 | 0.07 | -0.04 | 0.25 | 3.21 | 3.72 | 3.97 | 0.05 | 0.05 | -0.31 | 1.603 | 1.134 | 152.81 | 20.5 |
| 13.4 | 1.04 | 1.28 | 1.31 | 0.18 | -0.09 | 0.27 | 3.06 | 3.65 | 4.20 | 0.07 | -0.06 | -0.07 | 1.589 | 1.145 | 155.47 | 20.7 |
| 13.5 | 0.98 | 1.13 | 1.05 | 0.16 | -0.19 | 0.16 | 2.99 | 3.54 | 3.92 | 0.13 | -0.12 | -0.11 | 1.532 | 1.137 | 155.60 | 20.4 |
| 13.6 | 0.86 | 1.02 | 0.97 | 0.04 | -0.02 | 0.21 | 3.09 | 3.45 | 3.77 | 0.20 | -0.18 | -0.19 | 1.503 | 1.143 | 157.57 | 20.6 |
| 13.7 | 0.91 | 1.00 | 0.66 | 0.06 | 0.16 | 0.22 | 2.97 | 3.44 | 3.85 | 0.18 | -0.24 | -0.01 | 1.480 | 1.155 | 160.31 | 20.8 |
| 13.8 | 0.75 | 0.67 | 0.59 | -0.02 | 0.11 | 0.14 | 2.90 | 3.48 | 3.63 | 0.16 | -0.05 | -0.17 | 1.426 | 1.169 | 163.54 | 21.3 |
| 13.9 | 0.69 | 0.77 | 0.37 | -0.03 | 0.09 | 0.31 | 2.89 | 3.42 | 3.41 | 0.28 | 0.02 | -0.02 | 1.397 | 1.159 | 163.25 | 21.2 |
| 14.0 | 0.53 | 0.50 | 0.29 | -0.11 | 0.12 | 0.25 | 2.68 | 3.33 | 3.38 | 0.12 | -0.06 | 0.06 | 1.342 | 1.166 | 165.51 | 21.6 |
| 14.1 | 0.58 | 0.19 | 0.14 | -0.09 | 0.13 | 0.22 | 2.76 | 3.12 | 3.43 | 0.18 | -0.06 | 0.02 | 1.308 | 1.187 | 169.61 | 22.3 |
| 14.2 | 0.49 | 0.25 | -0.04 | -0.17 | 0.16 | 0.07 | 2.74 | 3.04 | 3.18 | 0.06 | 0.03 | 0.06 | 1.271 | 1.174 | 169.03 | 22.3 |
| 14.3 | 0.30 | 0.08 | -0.14 | -0.11 | 0.06 | 0.10 | 2.66 | 2.79 | 3.06 | 0.15 | 0.05 | -0.06 | 1.208 | 1.174 | 170.09 | 22.7 |
| 14.4 | 0.27 | 0.04 | -0.34 | -0.19 | 0.03 | 0.27 | 2.48 | 2.69 | 2.75 | 0.07 | 0.09 | 0.04 | 1.146 | 1.152 | 168.14 | 22.9 |
| 14.5 | 0.16 | 0.11 | -0.16 | -0.16 | 0.09 | 0.10 | 2.45 | 2.55 | 2.51 | 0.02 | 0.09 | -0.02 | 1.127 | 1.111 | 163.33 | 21.8 |
| 14.6 | 0.07 | -0.02 | -0.18 | -0.10 | -0.02 | 0.19 | 2.26 | 2.56 | 2.46 | 0.06 | 0.07 | -0.04 | 1.092 | 1.111 | 164.45 | 22.2 |
| 14.7 | 0.05 | -0.01 | -0.17 | -0.18 | -0.06 | 0.14 | 2.14 | 2.33 | 2.21 | 0.01 | 0.02 | 0.03 | 1.044 | 1.066 | 158.88 | 21.5 |
| 14.8 | 0.00 | -0.12 | -0.11 | -0.10 | -0.03 | 0.14 | 1.90 | 2.10 | 2.24 | -0.03 | 0.03 | 0.05 | 1.001 | 1.038 | 155.77 | 21.2 |
| 14.9 | 0.04 | -0.04 | -0.22 | -0.12 | -0.05 | 0.12 | 1.88 | 2.07 | 2.11 | -0.04 | -0.04 | 0.04 | 0.987 | 1.023 | 154.52 | 21.0 |
| 15.0 | 0.03 | -0.07 | -0.32 | -0.12 | 0.00 | 0.13 | 1.79 | 2.07 | 1.99 | -0.06 | -0.02 | 0.03 | 0.958 | 1.018 | 154.84 | 21.4 |
| 15.1 | 0.04 | -0.11 | -0.17 | -0.11 | -0.07 | 0.15 | 1.63 | 1.98 | 1.83 | -0.04 | -0.05 | 0.03 | 0.931 | 0.972 | 148.82 | 20.4 |
| 15.2 | 0.11 | -0.20 | -0.26 | -0.02 | 0.03 | 0.17 | 1.59 | 1.84 | 1.74 | -0.08 | -0.07 | -0.03 | 0.897 | 0.960 | 147.96 | 20.7 |
| 15.3 | 0.07 | -0.14 | -0.25 | -0.01 | 0.06 | 0.18 | 1.51 | 1.62 | 1.60 | -0.03 | -0.01 | 0.06 | 0.858 | 0.919 | 142.45 | 20.3 |
| 15.4 | 0.15 | -0.09 | -0.16 | -0.08 | 0.00 | 0.20 | 1.35 | 1.53 | 1.47 | 0.00 | -0.04 | 0.07 | 0.842 | 0.860 | 134.29 | 18.8 |
| 15.5 | 0.19 | -0.03 | -0.12 | -0.06 | 0.05 | 0.14 | 1.33 | 1.44 | 1.38 | -0.05 | -0.03 | 0.15 | 0.835 | 0.827 | 129.96 | 18.0 |
| 15.6 | 0.18 | 0.01 | -0.10 | -0.06 | 0.01 | 0.10 | 1.27 | 1.40 | 1.33 | -0.03 | 0.01 | 0.15 | 0.826 | 0.807 | 127.64 | 17.4 |
| 15.7 | 0.22 | 0.03 | -0.06 | -0.06 | -0.03 | 0.08 | 1.25 | 1.31 | 1.23 | -0.09 | 0.01 | 0.13 | 0.813 | 0.775 | 123.30 | 16.6 |
| 15.8 | 0.25 | 0.13 | 0.06 | -0.03 | -0.02 | 0.09 | 1.15 | 1.25 | 1.19 | -0.08 | -0.02 | 0.15 | 0.822 | 0.727 | 116.46 | 14.8 |
| 15.9 | 0.27 | 0.13 | 0.03 | 0.00 | 0.01 | 0.04 | 1.12 | 1.24 | 1.13 | -0.04 | -0.06 | 0.16 | 0.810 | 0.717 | 115.61 | 14.7 |
| 16.0 | 0.30 | 0.13 | 0.08 | 0.00 | 0.03 | -0.02 | 1.05 | 1.18 | 1.06 | -0.04 | -0.04 | 0.13 | 0.800 | 0.686 | 111.24 | 13.8 |
| 16.1 | 0.32 | 0.19 | 0.13 | 0.00 | 0.02 | -0.02 | 1.00 | 1.08 | 1.00 | -0.04 | -0.04 | 0.10 | 0.793 | 0.647 | 105.55 | 12.7 |
| 16.2 | 0.39 | 0.23 | 0.18 | 0.00 | 0.03 | -0.04 | 0.96 | 1.07 | 0.95 | -0.05 | -0.03 | 0.08 | 0.805 | 0.616 | 101.17 | 11.5 |
| 16.3 | 0.37 | 0.27 | 0.23 | 0.00 | 0.04 | -0.02 | 0.99 | 1.06 | 0.91 | -0.05 | -0.03 | 0.06 | 0.811 | 0.607 | 100.33 | 11.1 |
| 16.4 | 0.41 | 0.29 | 0.27 | 0.00 | 0.05 | -0.03 | 0.82 | 0.99 | 0.88 | -0.04 | -0.02 | 0.07 | 0.801 | 0.561 | 93.22 | 10.0 |
| 16.5 | 0.48 | 0.30 | 0.30 | 0.01 | 0.04 | -0.04 | 0.81 | 0.97 | 0.81 | -0.03 | -0.01 | 0.03 | 0.804 | 0.536 | 89.56 | 9.3 |
| 16.6 | 0.52 | 0.31 | 0.36 | 0.02 | 0.03 | 0.00 | 0.78 | 0.92 | 0.75 | -0.04 | 0.00 | 0.03 | 0.807 | 0.506 | 85.09 | 8.4 |
| 16.7 | 0.54 | 0.32 | 0.42 | 0.02 | 0.02 | -0.02 | 0.74 | 0.84 | 0.71 | -0.03 | -0.02 | 0.03 | 0.806 | 0.474 | 80.30 | 7.6 |
| 16.8 | 0.60 | 0.38 | 0.51 | 0.03 | 0.03 | 0.00 | 0.70 | 0.78 | 0.70 | -0.03 | -0.03 | 0.03 | 0.830 | 0.438 | 74.55 | 6.4 |
| 16.9 | 0.68 | 0.44 | 0.56 | 0.03 | 0.04 | -0.01 | 0.67 | 0.72 | 0.71 | -0.01 | -0.01 | 0.03 | 0.854 | 0.410 | 70.17 | 5.4 |
| 17.0 | 0.72 | 0.51 | 0.58 | 0.02 | 0.05 | -0.02 | 0.70 | 0.71 | 0.72 | 0.00 | 0.00 | 0.02 | 0.875 | 0.405 | 69.76 | 5.0 |
| 17.1 | 0.75 | 0.57 | 0.61 | 0.01 | 0.03 | -0.01 | 0.68 | 0.68 | 0.70 | 0.00 | 0.01 | 0.02 | 0.890 | 0.387 | 67.01 | 4.4 |
| 17.2 | 0.77 | 0.60 | 0.66 | 0.00 | 0.03 | -0.01 | 0.69 | 0.68 | 0.68 | -0.01 | 0.01 | 0.02 | 0.905 | 0.378 | 65.88 | 4.1 |
| 17.3 | 0.82 | 0.64 | 0.69 | 0.01 | 0.02 | -0.01 | 0.69 | 0.69 | 0.70 | -0.02 | 0.01 | 0.01 | 0.926 | 0.374 | 65.63 | 3.8 |
| 17.4 | 0.83 | 0.68 | 0.70 | 0.02 | 0.02 | -0.01 | 0.69 | 0.67 | 0.69 | 0.00 | 0.00 | 0.01 | 0.934 | 0.366 | 64.52 | 3.6 |
| 17.5 | 0.85 | 0.70 | 0.72 | 0.01 | 0.03 | -0.02 | 0.70 | 0.66 | 0.68 | 0.00 | -0.01 | 0.01 | 0.943 | 0.362 | 64.16 | 3.5 |
| 17.6 | 0.85 | 0.73 | 0.75 | 0.02 | 0.03 | -0.01 | 0.71 | 0.65 | 0.66 | -0.01 | 0.01 | 0.00 | 0.949 | 0.354 | 63.10 | 3.3 |
| 17.7 | 0.85 | 0.78 | 0.79 | 0.02 | 0.02 | -0.01 | 0.67 | 0.63 | 0.64 | 0.00 | 0.01 | -0.01 | 0.958 | 0.337 | 60.47 | 2.9 |
| 17.8 | 0.87 | 0.81 | 0.82 | 0.03 | 0.02 | 0.00 | 0.64 | 0.62 | 0.65 | 0.01 | 0.01 | -0.02 | 0.971 | 0.329 | 59.37 | 2.7 |
| 17.9 | 0.90 | 0.84 | 0.82 | 0.02 | 0.03 | 0.01 | 0.62 | 0.62 | 0.65 | 0.02 | 0.01 | -0.01 | 0.979 | 0.324 | 58.72 | 2.6 |
| 18.0 | 0.92 | 0.88 | 0.84 | 0.01 | 0.02 | 0.02 | 0.60 | 0.62 | 0.63 | 0.03 | 0.02 | -0.01 | 0.988 | 0.311 | 56.68 | 2.4 |
| 18.1 | 0.98 | 0.90 | 0.87 | -0.01 | 0.01 | 0.02 | 0.59 | 0.64 | 0.60 | 0.02 | 0.01 | 0.00 | 1.005 | 0.303 | 55.58 | 2.2 |
| 18.2 | 1.01 | 0.92 | 0.92 | -0.01 | 0.01 | 0.02 | 0.60 | 0.64 | 0.59 | 0.01 | 0.01 | 0.00 | 1.019 | 0.300 | 55.30 | 2.2 |
| 18.3 | 1.03 | 0.93 | 0.96 | 0.00 | 0.02 | 0.02 | 0.59 | 0.62 | 0.59 | 0.00 | 0.01 | 0.01 | 1.030 | 0.292 | 54.22 | 2.1 |
| 18.4 | 1.06 | 0.96 | 1.00 | 0.00 | 0.02 | 0.01 | 0.60 | 0.61 | 0.60 | 0.01 | 0.01 | 0.01 | 1.044 | 0.289 | 53.95 | 2.0 |
| 18.5 | 1.09 | 1.00 | 1.05 | 0.00 | 0.01 | 0.01 | 0.59 | 0.59 | 0.61 | 0.01 | 0.01 | 0.01 | 1.059 | 0.281 | 52.63 | 1.9 |
| 18.6 | 1.11 | 1.05 | 1.06 | -0.01 | 0.01 | 0.01 | 0.57 | 0.59 | 0.63 | 0.01 | 0.02 | 0.01 | 1.073 | 0.278 | 52.49 | 1.9 |
| 18.7 | 1.16 | 1.10 | 1.09 | -0.01 | 0.00 | 0.00 | 0.57 | 0.60 | 0.63 | 0.00 | 0.02 | 0.01 | 1.093 | 0.275 | 52.04 | 1.9 |
| 18.8 | 1.20 | 1.14 | 1.11 | 0.00 | 0.00 | 0.00 | 0.61 | 0.64 | 0.67 | 0.00 | 0.01 | 0.00 | 1.111 | 0.288 | 54.94 | 2.1 |
| 18.9 | 1.23 | 1.16 | 1.13 | 0.01 | 0.00 | 0.00 | 0.63 | 0.67 | 0.68 | 0.01 | 0.01 | 0.00 | 1.122 | 0.294 | 56.29 | 2.2 |
| 19.0 | 1.24 | 1.17 | 1.15 | 0.00 | 0.00 | 0.00 | 0.66 | 0.71 | 0.70 | 0.00 | 0.00 | -0.02 | 1.133 | 0.304 | 58.59 | 2.4 |
| 19.1 | 1.26 | 1.18 | 1.15 | 0.00 | 0.00 | 0.00 | 0.68 | 0.72 | 0.71 | 0.01 | -0.01 | -0.02 | 1.138 | 0.309 | 59.77 | 2.5 |
| 19.5 | 1.31 | 1.18 | 1.18 | 0.00 | 0.01 | 0.04 | 0.77 | 0.80 | 0.76 | 0.01 | 0.00 | -0.01 | 1.156 | 0.336 | 66.43 | 2.9 |
| 20.0 | 1.29 | 1.20 | 1.21 | -0.04 | 0.00 | 0.05 | 0.82 | 0.80 | 0.79 | -0.03 | 0.03 | -0.01 | 1.163 | 0.345 | 69.85 | 3.0 |
| 20.5 | 1.28 | 1.18 | 1.20 | 0.00 | -0.01 | 0.05 | 0.87 | 0.87 | 0.85 | -0.03 | 0.00 | 0.02 | 1.165 | 0.370 | 76.80 | 3.4 |
| 21.0 | 1.24 | 1.21 | 1.27 | -0.01 | -0.02 | 0.02 | 0.84 | 0.85 | 0.88 | 0.00 | -0.01 | 0.04 | 1.172 | 0.367 | 78.07 | 3.4 |
| 21.5 | 1.30 | 1.25 | 1.22 | 0.00 | -0.02 | 0.02 | 0.89 | 0.95 | 0.97 | 0.00 | 0.00 | 0.06 | 1.188 | 0.394 | 85.81 | 3.9 |
| 22.0 | 1.34 | 1.23 | 1.23 | 0.01 | 0.02 | -0.02 | 0.90 | 0.96 | 0.93 | 0.02 | -0.03 | 0.04 | 1.192 | 0.391 | 87.15 | 3.8 |
| 22.5 | 1.28 | 1.24 | 1.21 | 0.02 | 0.01 | -0.04 | 0.96 | 1.03 | 0.96 | 0.03 | 0.01 | 0.04 | 1.189 | 0.414 | 94.33 | 4.2 |
| 23.0 | 1.31 | 1.21 | 1.22 | -0.02 | 0.02 | -0.09 | 0.96 | 1.07 | 1.05 | 0.00 | 0.01 | 0.01 | 1.197 | 0.429 | 100.07 | 4.5 |
| 23.5 | 1.47 | 1.29 | 1.36 | 0.00 | -0.04 | 0.00 | 0.94 | 1.02 | 0.93 | 0.00 | 0.00 | -0.05 | 1.236 | 0.391 | 93.11 | 4.1 |
| 24.0 | 1.38 | 1.19 | 1.10 | -0.01 | 0.03 | 0.03 | 1.08 | 1.09 | 1.12 | 0.03 | -0.03 | -0.05 | 1.197 | 0.457 | 111.18 | 5.0 |
| 24.5 | 2.12 | 1.63 | 2.03 | 0.17 | -0.23 | 0.08 | 1.11 | 1.01 | 1.14 | 0.06 | -0.06 | -0.07 | 1.440 | 0.378 | 93.80 | 5.6 |
| 25.0 | 1.17 | 0.77 | 0.82 | 0.21 | 0.64 | -0.09 | 2.04 | 3.68 | 2.39 | -0.30 | -0.29 | 0.36 | 1.374 | 0.984 | 249.30 | 17.0 |

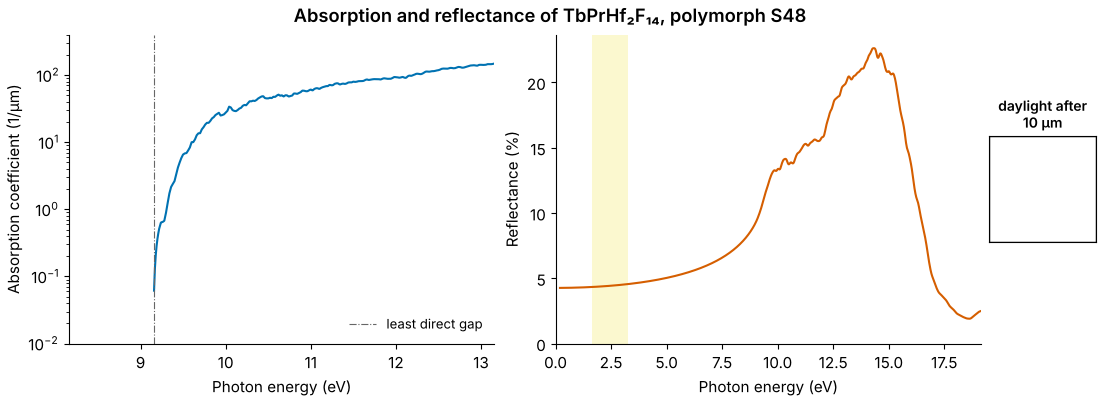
The absorption coefficient of the mean permittivity (left), and the reflectance face on as a mean over polarisations, smoothed by 0.05 eV (middle), moved up by 1.55 eV to HSE06's gap. Yellow marks the visible range. The square is the colour of daylight after 10 µm of the crystal, with no loss to reflection.

Daylight that has passed 10 µm of the crystal has the CIELAB coordinates L* 100, a* 0, b* 0, which is colourless. With no shift it has L* 100, a* 0, b* 0, which is colourless. Daylight and the eye are the CIE's standards, D65 and the observer of 1931.

These are the most prominent peaks of the mean ε₂ between bands below 19 eV, after smoothing by 0.1 eV. The shares are those of the transitions within 0.25 eV of each, by the shells on which they start and end.

| Energy (eV) | ε₂ | Largest shares |
| --- | --- | --- |
| 12.98 | 3.74 | F p → Hf d 27%, F p → Tb d 22% and F p → Pr d 22% |

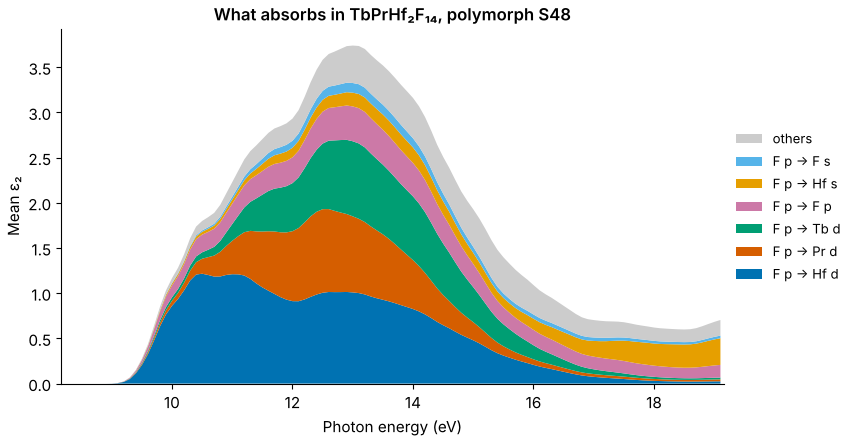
The mean ε₂, moved up by 1.55 eV to HSE06's gap, smoothed by 0.1 eV and split by the shells on which its transitions start and end. The shares are those at the coarser mesh's points, by the states' weights in the atoms' spheres.

#### Energy loss and films

A fast electron loses energy in proportion to −Im(1/ε), which peaks at a plasmon, where ε₁ passes through zero. A peak at which ε₁ stays far from zero comes from transitions between bands, and the main plasmon can lie above the range shown. Local fields, which are left out, move such peaks, and transitions above 30 eV count here only by their static part.

A free-standing film of thickness d passes the share |(1 − r²) e^(iδ) / (1 − r² e^(2iδ))|² of the light, with r = (√ε − 1)/(√ε + 1) and δ = 2π √ε d/λ. The table gives it in %, for the mean permittivity.

| Wavelength (nm) | 50 nm | 200 nm | 1000 nm |
| --- | --- | --- | --- |
| 193 | 94.6 | 82.0 | 96.4 |
| 248 | 84.4 | 82.1 | 88.7 |
| 355 | 83.7 | 90.4 | 88.9 |
| 405 | 85.4 | 83.5 | 84.9 |
| 486 | 88.0 | 90.5 | 88.2 |
| 589 | 90.8 | 99.7 | 94.1 |
| 656 | 92.2 | 99.1 | 87.1 |
| 1064 | 96.6 | 84.9 | 96.8 |
| 1550 | 98.3 | 85.7 | 99.8 |
| 2500 | 99.3 | 91.8 | 93.1 |

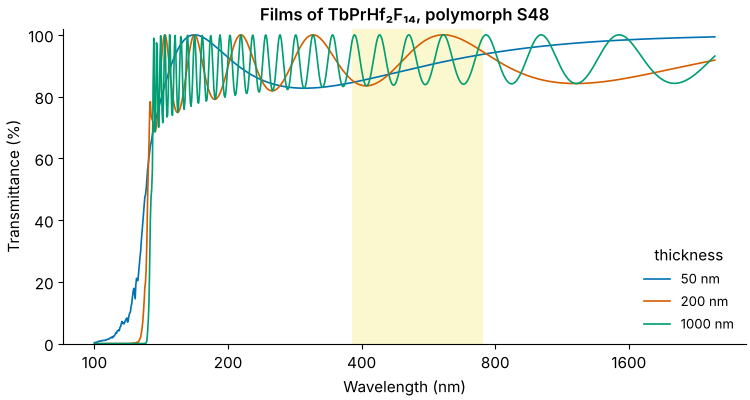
The transmittance of free-standing films of fine grains, with their interference fringes, moved up by 1.55 eV to HSE06's gap. Yellow marks the visible range.

#### Refractive index

Under the gap the principal indices are the roots of the tensor's eigenvalues, and the birefringence is the greatest less the least. The lattice's part, which lowers the index in the infrared, is left out.

| Wavelength (nm) | Least | Middle | Greatest | Mean | Birefringence |
| --- | --- | --- | --- | --- | --- |
| 193 | 1.612 | 1.629 | 1.644 | 1.628 | 0.032 |
| 248 | 1.564 | 1.578 | 1.592 | 1.578 | 0.029 |
| 355 | 1.533 | 1.546 | 1.559 | 1.546 | 0.026 |
| 405 | 1.527 | 1.540 | 1.553 | 1.540 | 0.026 |
| 486 | 1.521 | 1.534 | 1.546 | 1.534 | 0.025 |
| 589 | 1.517 | 1.530 | 1.542 | 1.529 | 0.025 |
| 656 | 1.515 | 1.528 | 1.540 | 1.528 | 0.025 |
| 1064 | 1.511 | 1.523 | 1.535 | 1.523 | 0.025 |
| 1550 | 1.509 | 1.522 | 1.534 | 1.522 | 0.025 |
| 2500 | 1.509 | 1.521 | 1.533 | 1.521 | 0.025 |
| 5000 | 1.508 | 1.521 | 1.533 | 1.521 | 0.025 |

The Abbe number is (n₅₈₉ − 1)/(n₄₈₆ − n₆₅₆) = 0.5294/0.00615 = 86. Infrared phonons and excitons, which are missing, would both lower it.

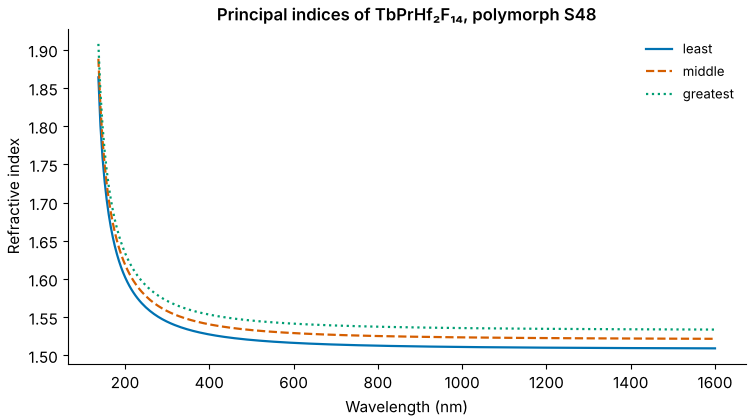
The three principal refractive indices where the crystal doesn't absorb by direct transitions, moved up by 1.55 eV to HSE06's gap. The lattice's part is left out.

Up to 6.87 eV the mean permittivity fits Sellmeier's form n² = 1.4297 + 0.8822 λ²/(λ² − 0.01037), with λ in µm, and misses by 1.9e-04 as a root mean square. From it come the group index, n − λ dn/dλ, and the dispersion of the group velocity, λ³/(2πc²) d²n/dλ². The lattice's part, which turns the dispersion negative in the infrared, is left out.

| Wavelength (nm) | Index | Group index | Dispersion (fs²/mm) |
| --- | --- | --- | --- |
| 193 | 1.629 | 1.918 | 432 |
| 248 | 1.578 | 1.714 | 223 |
| 355 | 1.546 | 1.602 | 116 |
| 405 | 1.540 | 1.581 | 96 |
| 486 | 1.534 | 1.561 | 75 |
| 589 | 1.529 | 1.548 | 59 |
| 656 | 1.528 | 1.542 | 52 |
| 1064 | 1.523 | 1.529 | 31 |
| 1550 | 1.522 | 1.524 | 21 |
| 2500 | 1.521 | 1.522 | 13 |

#### Excitons

The gap is indirect, so this is the exciton between the two band edges, and not the one that light makes directly. The band structure's run gave the edges' curvatures along x, y and z, as inverse masses in units of the free electron's: 0.283, 0.021, 0.105 for holes and 0.126, 0.273, 0.100 for electrons. Their means are 0.136 and 0.166, so the reduced mass is μ = 1/(0.136 + 0.166) = 3.304. With the electronic permittivity ε = 2.31, the hydrogen model binds an exciton by 13.606 eV × μ/ε² = 8412 meV, at a radius of 0.529 Å × ε/μ = 0.4 Å. That radius is under 8 Å, the least at which the model is trusted here, so the number only says that the exciton is tightly bound.

#### Error bars

Each value was found again from the coarser mesh's spectrum, and with the gap raised by its own error bar. Its error bar is the root of the sum of the two changes' squares. That covers the sampling of the Brillouin zone alone. The last column has each value with r²SCAN+rVV10's own gap, and so shows how much it hangs on the functional. Neither covers excitons, local fields or the lattice's motion.

|  | Finer mesh | Coarser mesh | Gap raised by its error bar | ± | With no shift |
| --- | --- | --- | --- | --- | --- |
| Mean electronic permittivity after the shift | 2.312 | 2.310 | 2.310 | 0.003 | 2.456 |
| Least principal permittivity | 2.274 | 2.272 | 2.272 | 0.003 | 2.413 |
| Greatest principal permittivity | 2.349 | 2.347 | 2.347 | 0.003 | 2.499 |
| Mean index at 589 nm | 1.5294 | 1.5287 | 1.5286 | 0.0010 | 1.5801 |
| Birefringence at 589 nm without local fields | 0.0252 | 0.0254 | 0.0251 | 0.0003 | 0.0284 |
| Abbe number | 86.1 | 86.1 | 86.4 | 0.4 | 64.4 |
| Energy at which absorption first reaches 1 per µm (eV) | 9.305 | 9.303 | 9.330 | 0.025 | 7.765 |
| Absorption 0.5 eV above the least direct gap (1/µm) | 12.59 | 12.20 | 12.46 | 0.41 | 10.45 |
| Absorption 1 eV above the least direct gap (1/µm) | 31.57 | 32.04 | 31.87 | 0.55 | 26.73 |
| Reflectance at 589 nm (%) | 4.38 | 4.37 | 4.37 | 0.01 | 5.06 |

The error bar of HSE06's gaps is the 0.0249 eV between its two meshes, and covers the mesh alone.

#### Limits

The shift rests on HSE06. Another hybrid can give another gap, which the error bars don't cover.

The exciton's radius is too small for the hydrogen model, so its binding is only a rough size.

Local fields differ between the axes, so they can change the birefringence by far more than its error bar here. A self-consistent response to a field includes them, and this spectrum doesn't.



Further known sources of error: the limited number of empty bands.

## Carrier masses of TbPrHf2F14 (S48)

The bands are VASP's, in r²SCAN, with a Hubbard U where the polymorph has one.

The values are those of state S48, which stands for the polymorph.

### The bands

The cell, in Å, is the one relaxed in r²SCAN+rVV10, with 36 atoms. Tensors below are in its Cartesian frame, directions in square brackets are the nearest short multiples of its vectors, within 8°, and k-points are fractions of its reciprocal vectors.

```
    4.7016    -0.0111    -0.0022
    1.9527     9.9040     0.0123
    2.1168     1.8618     9.8853
```

The density was found in r²SCAN without spin–orbit coupling, in VASP, with plane waves to 500 eV on a 6×3×3 mesh. rVV10, which serves the forces, is left out.

VASP printed these iterations, with the energy, its change and the residuals:

```
       N       E                     dE             d eps       ncg     rms          rms(c)
DAV:   1    -0.553162610103E+03   -0.55316E+03   -0.11378E+01 13120   0.137E+01    0.756E+01
DAV:   2    -0.552852855769E+03    0.30975E+00   -0.13954E+00 14560   0.632E+00    0.480E+01
DAV:   3    -0.552857347314E+03   -0.44915E-02   -0.39363E-01 14320   0.243E+00    0.189E+00
DAV:   4    -0.552839048537E+03    0.18299E-01   -0.13164E-01 14560   0.197E+00    0.976E-01
DAV:   5    -0.552837922622E+03    0.11259E-02   -0.10037E-02 14380   0.474E-01    0.102E+00
DAV:   6    -0.552838021192E+03   -0.98570E-04   -0.61700E-04 13940   0.144E-01    0.371E-02
DAV:   7    -0.552837969641E+03    0.51551E-04   -0.51296E-05  7590   0.445E-02    0.264E-02
DAV:   8    -0.552837958934E+03    0.10707E-04   -0.24160E-05  6970   0.386E-02    0.126E-02
DAV:   9    -0.552837968309E+03   -0.93743E-05   -0.94756E-06  6970   0.155E-02    0.108E-02
DAV:  10    -0.552837964652E+03    0.36564E-05   -0.48726E-06  6580   0.195E-02
   1 F= -.55283796E+03 E0= -.55283796E+03  d E =-.277301E-13
```

Transport needs the bands' slopes within a few kT of each edge, which a uniform mesh smooths over where a valley is narrow. So the levels were found on a 10×4×4 mesh. No band bends sharply enough near an edge to need a finer spacing there. The mesh has 84 distinct k-points. 31 valence and 10 conduction bands come within 1.2 eV of the edges, and BoltzTraP2 fitted each by a Fourier series that reaches 84 Å in real space. The density, the levels and the fit took 862 s on 60 CPUs (Intel Xeon).

These are the levels in eV that VASP returned at those k-points, beginning with the nearest to either edge. V1 is the highest valence level and C1 the lowest conduction level.

| k | V3 | V2 | V1 | C1 | C2 | C3 |
| --- | --- | --- | --- | --- | --- | --- |
| (0, 0.5, 0.5) | −0.5334 | −0.4485 | −0.4043 | 7.2013 | 7.3320 | 7.4221 |
| (0, 0, 0) | −0.5322 | −0.4432 | −0.3986 | 7.2766 | 7.3572 | 7.3837 |
| (0, 0.25, 0) | −0.5313 | −0.4470 | −0.4005 | 7.2461 | 7.3566 | 7.4108 |
| (0, 0.25, 0.25) | −0.5349 | −0.4459 | −0.4018 | 7.2361 | 7.3469 | 7.4137 |
| (0, 0.5, 0) | −0.5310 | −0.4513 | −0.4026 | 7.2253 | 7.3567 | 7.4292 |
| (0, 0.5, 0.25) | −0.5321 | −0.4499 | −0.4039 | 7.2135 | 7.3424 | 7.4277 |
| (0, 0, 0.25) | −0.5418 | −0.4474 | −0.4071 | 7.2835 | 7.3437 | 7.3950 |
| (0, 0.25, −0.25) | −0.5364 | −0.4516 | −0.4093 | 7.2457 | 7.3449 | 7.4300 |
| (0, 0.25, 0.5) | −0.5380 | −0.4501 | −0.4105 | 7.2356 | 7.3380 | 7.4268 |
| (0.1, 0.5, 0.5) | −0.5445 | −0.4664 | −0.4216 | 7.2134 | 7.3474 | 7.4118 |
| (0, 0, 0.5) | −0.5495 | −0.4516 | −0.4166 | 7.2928 | 7.3343 | 7.3967 |
| (0.1, 0, 0) | −0.5486 | −0.4608 | −0.4168 | 7.2685 | 7.3542 | 7.4015 |
| (0.1, 0.5, 0.25) | −0.5490 | −0.4684 | −0.4174 | 7.2289 | 7.3624 | 7.4166 |
| (0.1, 0.25, 0.25) | −0.5498 | −0.4620 | −0.4175 | 7.2520 | 7.3710 | 7.3981 |
| (0.1, 0.25, 0) | −0.5452 | −0.4630 | −0.4179 | 7.2566 | 7.3471 | 7.4191 |
| (0.1, 0.5, −0.25) | −0.5426 | −0.4663 | −0.4257 | 7.2213 | 7.3344 | 7.4225 |
| (0.1, −0.25, 0) | −0.5503 | −0.4654 | −0.4195 | 7.2468 | 7.3471 | 7.4182 |
| (0.1, 0.5, 0) | −0.5472 | −0.4682 | −0.4206 | 7.2378 | 7.3457 | 7.4258 |
| (0.1, −0.25, −0.25) | −0.5499 | −0.4648 | −0.4210 | 7.2308 | 7.3382 | 7.4273 |
| (0.1, 0, 0.25) | −0.5561 | −0.4641 | −0.4227 | 7.2858 | 7.3507 | 7.4067 |
| (0.1, −0.25, 0.25) | −0.5527 | −0.4706 | −0.4227 | 7.2519 | 7.3578 | 7.4225 |
| (0.1, −0.25, 0.5) | −0.5509 | −0.4697 | −0.4244 | 7.2365 | 7.3461 | 7.4300 |
| (0.1, 0, −0.25) | −0.5530 | −0.4644 | −0.4256 | 7.2748 | 7.3394 | 7.4122 |
| (0.1, 0.25, 0.5) | −0.5451 | −0.4647 | −0.4295 | 7.2536 | 7.3531 | 7.4087 |
| (0.1, 0.25, −0.25) | −0.5433 | −0.4658 | −0.4304 | 7.2591 | 7.3345 | 7.4248 |
| (0.1, 0, 0.5) | −0.5529 | −0.4676 | −0.4325 | 7.3003 | 7.3280 | 7.4162 |
| (0.2, −0.25, −0.25) | −0.5550 | −0.5112 | −0.4670 | 7.2432 | 7.3419 | 7.4352 |
| (0.2, 0.5, 0.5) | −0.5667 | −0.5084 | −0.4660 | 7.2456 | 7.3752 | 7.3963 |
| (0.2, 0.5, −0.25) | −0.5505 | −0.5080 | −0.4723 | 7.2468 | 7.3354 | 7.4212 |
| (0.2, 0, 0) | −0.5667 | −0.4995 | −0.4609 | 7.2585 | 7.3536 | 7.4312 |
| (0.2, −0.25, 0) | −0.5612 | −0.5088 | −0.4650 | 7.2586 | 7.3350 | 7.4303 |
| (0.2, −0.25, 0.5) | −0.5685 | −0.5134 | −0.4664 | 7.2587 | 7.3690 | 7.4180 |
| (0.2, 0.5, 0.25) | −0.5854 | −0.5097 | −0.4594 | 7.2612 | 7.3635 | 7.4203 |
| (0.2, 0.25, 0.25) | −0.5766 | −0.4983 | −0.4596 | 7.2665 | 7.3676 | 7.4207 |
| (0.2, 0.25, 0) | −0.5670 | −0.5006 | −0.4611 | 7.2660 | 7.3395 | 7.4384 |
| (0.3, 0, 0) | −0.5782 | −0.5427 | −0.5103 | 7.2647 | 7.3552 | 7.4271 |
| (0.2, 0, 0.25) | −0.5769 | −0.4984 | −0.4645 | 7.2818 | 7.3554 | 7.4304 |
| (0.2, −0.25, 0.25) | −0.5762 | −0.5116 | −0.4646 | 7.2756 | 7.3550 | 7.4226 |
| (0.2, 0.5, 0) | −0.5641 | −0.5094 | −0.4651 | 7.2674 | 7.3255 | 7.4289 |
| (0.2, 0, −0.25) | −0.5593 | −0.5034 | −0.4691 | 7.2739 | 7.3433 | 7.4415 |
| (0.3, 0.25, 0) | −0.5828 | −0.5370 | −0.5131 | 7.2731 | 7.3489 | 7.4311 |
| (0.3, −0.25, −0.25) | −0.5812 | −0.5525 | −0.5193 | 7.2756 | 7.3444 | 7.4292 |
| (0.2, 0, 0.5) | −0.5675 | −0.5021 | −0.4729 | 7.3089 | 7.3353 | 7.4385 |
| (0.2, 0.25, 0.5) | −0.5636 | −0.4988 | −0.4729 | 7.2795 | 7.3632 | 7.4065 |
| (0.2, 0.25, −0.25) | −0.5527 | −0.5014 | −0.4746 | 7.2809 | 7.3297 | 7.4307 |
| (0.3, −0.25, 0) | −0.5692 | −0.5571 | −0.5165 | 7.2782 | 7.3355 | 7.4229 |
| (0.3, 0.25, 0.25) | −0.5926 | −0.5373 | −0.5074 | 7.2785 | 7.3585 | 7.4475 |
| (0.3, 0.5, −0.25) | −0.5843 | −0.5394 | −0.5272 | 7.2824 | 7.3348 | 7.4223 |
| (0.3, 0, 0.25) | −0.5881 | −0.5295 | −0.5124 | 7.2870 | 7.3544 | 7.4368 |
| (0.4, 0, 0) | −0.6186 | −0.5747 | −0.5248 | 7.2904 | 7.3489 | 7.4023 |
| (0.3, 0, −0.25) | −0.5807 | −0.5435 | −0.5161 | 7.2909 | 7.3538 | 7.4215 |
| (0.3, 0.5, 0.5) | −0.6003 | −0.5453 | −0.5178 | 7.2917 | 7.3568 | 7.4280 |
| (0.4, 0.25, 0) | −0.6213 | −0.5634 | −0.5358 | 7.2925 | 7.3550 | 7.3920 |
| (0.3, 0.5, 0) | −0.5785 | −0.5481 | −0.5171 | 7.2942 | 7.3247 | 7.4195 |
| (0.4, 0.25, 0.25) | −0.6131 | −0.5679 | −0.5298 | 7.2965 | 7.3497 | 7.4254 |
| (0.3, 0.5, 0.25) | −0.5889 | −0.5542 | −0.5096 | 7.2980 | 7.3513 | 7.4302 |
| (0.4, −0.25, 0) | −0.6158 | −0.5702 | −0.5366 | 7.3006 | 7.3436 | 7.4077 |
| (0.3, −0.25, 0.5) | −0.5830 | −0.5485 | −0.5184 | 7.3011 | 7.3795 | 7.4082 |
| (0.3, 0.25, −0.25) | −0.5819 | −0.5315 | −0.5269 | 7.3035 | 7.3335 | 7.4233 |
| (0.3, 0.25, 0.5) | −0.5937 | −0.5337 | −0.5183 | 7.3056 | 7.3538 | 7.4216 |
| (0.4, 0.5, 0) | −0.6203 | −0.5627 | −0.5431 | 7.3059 | 7.3440 | 7.3988 |
| (0.4, 0, 0.25) | −0.6112 | −0.5688 | −0.5214 | 7.3067 | 7.3524 | 7.4235 |
| (0.5, 0.5, 0) | −0.6484 | −0.5661 | −0.5459 | 7.3114 | 7.3492 | 7.3926 |
| (0.3, −0.25, 0.25) | −0.5763 | −0.5488 | −0.5163 | 7.3116 | 7.3466 | 7.4103 |
| (0.4, 0.5, −0.25) | −0.6179 | −0.5622 | −0.5466 | 7.3116 | 7.3397 | 7.4115 |
| (0.4, −0.25, −0.25) | −0.6156 | −0.5671 | −0.5389 | 7.3120 | 7.3429 | 7.4185 |
| (0.5, 0.25, 0) | −0.6393 | −0.5755 | −0.5358 | 7.3136 | 7.3402 | 7.3947 |
| (0.5, 0, 0) | −0.6377 | −0.5871 | −0.5235 | 7.3145 | 7.3329 | 7.3966 |
| (0.4, 0.5, 0.25) | −0.6123 | −0.5764 | −0.5354 | 7.3169 | 7.3573 | 7.4078 |
| (0.3, 0, 0.5) | −0.5906 | −0.5316 | −0.5177 | 7.3200 | 7.3568 | 7.4317 |
| (0.5, 0.25, 0.25) | −0.6304 | −0.5765 | −0.5340 | 7.3206 | 7.3354 | 7.4102 |
| (0.5, 0, 0.5) | −0.6176 | −0.5839 | −0.5183 | 7.3544 | 7.3693 | 7.4094 |
| (0.4, 0, −0.25) | −0.6170 | −0.5760 | −0.5246 | 7.3214 | 7.3615 | 7.3905 |
| (0.5, 0.5, 0.25) | −0.6329 | −0.5756 | −0.5417 | 7.3217 | 7.3458 | 7.4123 |
| (0.5, 0, 0.25) | −0.6304 | −0.5852 | −0.5208 | 7.3281 | 7.3545 | 7.4039 |
| (0.4, 0.5, 0.5) | −0.6122 | −0.5752 | −0.5384 | 7.3241 | 7.3522 | 7.4323 |
| (0.4, 0, 0.5) | −0.6100 | −0.5682 | −0.5216 | 7.3425 | 7.3659 | 7.4140 |
| (0.4, 0.25, −0.25) | −0.6187 | −0.5681 | −0.5350 | 7.3258 | 7.3473 | 7.3959 |
| (0.4, 0.25, 0.5) | −0.6073 | −0.5721 | −0.5297 | 7.3260 | 7.3514 | 7.4288 |
| (0.5, 0.5, 0.5) | −0.6180 | −0.5876 | −0.5375 | 7.3296 | 7.3499 | 7.4275 |
| (0.5, 0.25, 0.5) | −0.6178 | −0.5847 | −0.5295 | 7.3448 | 7.3537 | 7.4223 |
| (0.5, 0.25, −0.25) | −0.6314 | −0.5818 | −0.5315 | 7.3376 | 7.3633 | 7.3910 |
| (0.4, −0.25, 0.25) | −0.6097 | −0.5737 | −0.5319 | 7.3355 | 7.3592 | 7.3932 |
| (0.4, −0.25, 0.5) | −0.6135 | −0.5672 | −0.5353 | 7.3418 | 7.3707 | 7.4055 |

BoltzTraP2 returned −0.3986 eV for the valence band's top and 7.2014 eV for the conduction band's bottom. Their difference is a gap of 7.600 eV, against 7.601 eV in the run that relaxed the cell, which had rVV10 and other settings. The gap is left as it is, with no hybrid's correction.

A series can swing between its points, so 32 further k-points beside the edges were calculated and kept out of the fit:

| k | V1 calculated | V1 fitted | C1 calculated | C1 fitted |
| --- | --- | --- | --- | --- |
| (−0.004, 0.007, −0.018) | −0.3986 | −0.3987 | 7.2766 | 7.2766 |
| (0.011, −0.039, −0.013) | −0.3989 | −0.3989 | 7.2748 | 7.2750 |
| (−0.028, −0.024, 0.048) | −0.4008 | −0.4009 | 7.2758 | 7.2756 |
| (0.023, −0.102, 0.088) | −0.4019 | −0.4021 | 7.2707 | 7.2712 |
| (−0.004, 0.257, −0.018) | −0.4010 | −0.4011 | 7.2453 | 7.2452 |
| (0.011, 0.211, −0.013) | −0.4006 | −0.4005 | 7.2534 | 7.2537 |
| (−0.028, 0.226, 0.048) | −0.4015 | −0.4015 | 7.2466 | 7.2468 |
| (0.023, 0.148, 0.088) | −0.3996 | −0.3997 | 7.2622 | 7.2629 |
| (−0.004, 0.257, 0.232) | −0.4013 | −0.4014 | 7.2350 | 7.2348 |
| (0.011, 0.211, 0.237) | −0.4018 | −0.4019 | 7.2459 | 7.2465 |
| (−0.028, 0.226, 0.298) | −0.4055 | −0.4056 | 7.2365 | 7.2371 |
| (0.023, 0.148, 0.338) | −0.4084 | −0.4087 | 7.2621 | 7.2644 |
| (−0.004, −0.493, −0.018) | −0.4026 | −0.4026 | 7.2253 | 7.2253 |
| (0.011, 0.461, −0.013) | −0.4028 | −0.4029 | 7.2262 | 7.2261 |
| (−0.028, 0.476, 0.048) | −0.4044 | −0.4045 | 7.2254 | 7.2254 |
| (0.023, 0.398, 0.088) | −0.4017 | −0.4019 | 7.2280 | 7.2279 |
| (−0.004, −0.493, 0.232) | −0.4042 | −0.4042 | 7.2149 | 7.2149 |
| (0.011, 0.461, 0.237) | −0.4026 | −0.4027 | 7.2150 | 7.2151 |
| (−0.028, 0.476, 0.298) | −0.4061 | −0.4063 | 7.2092 | 7.2092 |
| (0.023, 0.398, 0.338) | −0.4033 | −0.4035 | 7.2128 | 7.2126 |
| (−0.004, −0.493, 0.482) | −0.4045 | −0.4044 | 7.2014 | 7.2014 |
| (0.011, 0.461, 0.487) | −0.4047 | −0.4047 | 7.2025 | 7.2024 |
| (−0.028, 0.476, −0.452) | −0.4056 | −0.4056 | 7.2034 | 7.2032 |
| (0.023, 0.398, −0.412) | −0.4085 | −0.4085 | 7.2117 | 7.2106 |
| (0.096, −0.493, 0.482) | −0.4197 | −0.4197 | 7.2127 | 7.2126 |
| (0.111, 0.461, 0.487) | −0.4259 | −0.4258 | 7.2190 | 7.2189 |
| (0.072, 0.476, −0.452) | −0.4148 | −0.4150 | 7.2086 | 7.2085 |
| (0.123, 0.398, −0.412) | −0.4358 | −0.4355 | 7.2301 | 7.2295 |
| (0.096, −0.493, −0.268) | −0.4239 | −0.4240 | 7.2187 | 7.2187 |
| (0.111, 0.461, −0.263) | −0.4311 | −0.4310 | 7.2262 | 7.2260 |
| (0.072, 0.476, −0.202) | −0.4165 | −0.4167 | 7.2223 | 7.2222 |
| (0.123, 0.398, −0.162) | −0.4349 | −0.4346 | 7.2438 | 7.2435 |

Over all the bands, weighted by how near each level is to its edge, the root mean square miss is 0.7 meV. The series doesn't overshoot the calculated edges.

### Valleys and band edges

A valley is a minimum of a band's distance from the gap. Minima with a barrier of under 15 meV between them count as one valley, which is placed at a point of symmetry if it holds one, and its depth is that of its lowest point. These lie within 0.3 eV of their edge. Copies are those that symmetry makes, less any that are joined in that way, and more copies or bands hold more carriers at the same energy.

| Carriers | k | Depth (eV) | Copies | Bands |
| --- | --- | --- | --- | --- |
| holes | (0, 0, 0) | 0.000 | 1 | 1 |
| holes | (0, 0, 0) | 0.045 | 1 | 1 |
| holes | (0, 0.5, 0) | 0.132 | 1 | 1 |
| holes | (0, 0, 0.5) | 0.154 | 1 | 1 |
| holes | (0, 0, 0.5) | 0.198 | 1 | 1 |
| holes | (0, 0, 0) | 0.286 | 1 | 1 |
| electrons | (0, 0.5, 0.5) | 0.000 | 1 | 1 |
| electrons | (0, 0.5, 0.5) | 0.118 | 1 | 1 |
| electrons | (0.5, 0.5, 0) | 0.182 | 1 | 1 |
| electrons | (0, 0, 0) | 0.182 | 1 | 1 |
| electrons | (0.5, 0, 0.5) | 0.224 | 1 | 1 |
| electrons | (0.5, 0, 0.5) | 0.256 | 1 | 1 |

The highest valence band is 0.15 eV wide among the calculated points, and the lowest conduction band 0.15 eV.

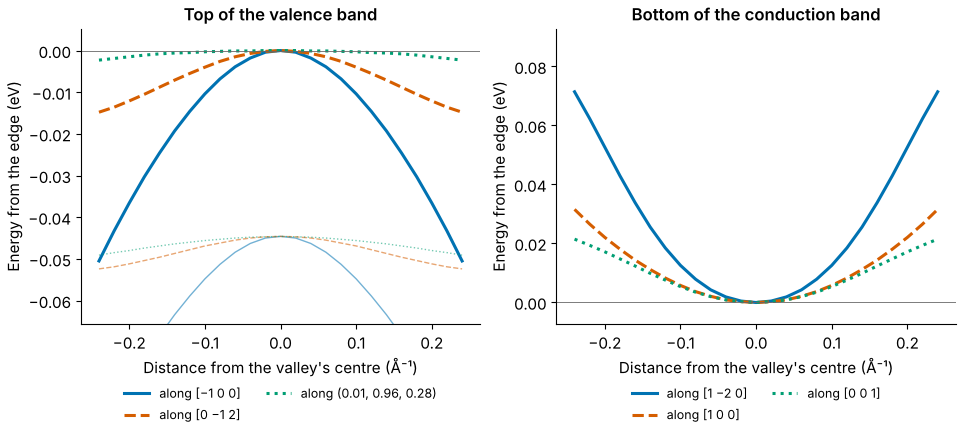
The interpolated bands of TbPrHf2F14 (S48) near each edge, in r²SCAN, along the three principal axes of that side's conductivity. Thick lines are the band at the edge, and thin ones any of the next three that come into view. The two panels have their own scales.

The band at the holes' edge, in eV from that edge, through k = (0, 0, 0):

| Distance (Å⁻¹) | Along [−1 0 0] | Along [0 −1 2] | Along (0.01, 0.96, 0.28) |
| --- | --- | --- | --- |
| −0.24 | −0.0505 | −0.0148 | −0.0023 |
| −0.22 | −0.0433 | −0.0136 | −0.0019 |
| −0.20 | −0.0366 | −0.0121 | −0.0015 |
| −0.18 | −0.0303 | −0.0105 | −0.0011 |
| −0.16 | −0.0246 | −0.0088 | −0.0008 |
| −0.14 | −0.0193 | −0.0071 | −0.0006 |
| −0.12 | −0.0146 | −0.0055 | −0.0005 |
| −0.10 | −0.0104 | −0.0040 | −0.0003 |
| −0.08 | −0.0068 | −0.0026 | −0.0002 |
| −0.06 | −0.0039 | −0.0015 | −0.0001 |
| −0.04 | −0.0018 | −0.0007 | −0.0001 |
| −0.02 | −0.0004 | −0.0002 | 0.0000 |
| 0.00 | 0.0000 | 0.0000 | 0.0000 |
| 0.02 | −0.0004 | −0.0002 | 0.0000 |
| 0.04 | −0.0018 | −0.0007 | −0.0001 |
| 0.06 | −0.0039 | −0.0015 | −0.0001 |
| 0.08 | −0.0068 | −0.0026 | −0.0002 |
| 0.10 | −0.0104 | −0.0040 | −0.0003 |
| 0.12 | −0.0146 | −0.0055 | −0.0005 |
| 0.14 | −0.0193 | −0.0071 | −0.0006 |
| 0.16 | −0.0246 | −0.0088 | −0.0008 |
| 0.18 | −0.0303 | −0.0105 | −0.0011 |
| 0.20 | −0.0366 | −0.0121 | −0.0015 |
| 0.22 | −0.0433 | −0.0136 | −0.0019 |
| 0.24 | −0.0505 | −0.0148 | −0.0023 |

Its rise is its mean move away from the gap at ±0.04 Å⁻¹, and a parabola has m/mₑ = 3.81 eV Å² × k² over that rise. These masses are the fitted series' at this one point, and the next section's average over all the warm carriers. A rise that is smaller than the fit's miss of 0.7 meV gives only a rough one.

| Along | Rise (meV) | Mass (mₑ) |
| --- | --- | --- |
| [−1 0 0] | 1.80 | 3.4 |
| [0 −1 2] | 0.70 | 8.7 |
| (0.01, 0.96, 0.28) | 0.10 | flat |

The band at the electrons' edge, in eV from that edge, through k = (0, 0.5, 0.5):

| Distance (Å⁻¹) | Along [1 −2 0] | Along [1 0 0] | Along [0 0 1] |
| --- | --- | --- | --- |
| −0.24 | 0.0714 | 0.0315 | 0.0214 |
| −0.22 | 0.0623 | 0.0265 | 0.0193 |
| −0.20 | 0.0526 | 0.0220 | 0.0171 |
| −0.18 | 0.0429 | 0.0180 | 0.0147 |
| −0.16 | 0.0338 | 0.0143 | 0.0123 |
| −0.14 | 0.0255 | 0.0111 | 0.0098 |
| −0.12 | 0.0184 | 0.0082 | 0.0075 |
| −0.10 | 0.0125 | 0.0057 | 0.0053 |
| −0.08 | 0.0078 | 0.0036 | 0.0034 |
| −0.06 | 0.0042 | 0.0020 | 0.0019 |
| −0.04 | 0.0018 | 0.0008 | 0.0008 |
| −0.02 | 0.0004 | 0.0002 | 0.0002 |
| 0.00 | −0.0001 | −0.0001 | −0.0001 |
| 0.02 | 0.0004 | 0.0002 | 0.0002 |
| 0.04 | 0.0018 | 0.0008 | 0.0008 |
| 0.06 | 0.0042 | 0.0020 | 0.0019 |
| 0.08 | 0.0078 | 0.0036 | 0.0034 |
| 0.10 | 0.0125 | 0.0057 | 0.0053 |
| 0.12 | 0.0184 | 0.0082 | 0.0075 |
| 0.14 | 0.0255 | 0.0111 | 0.0098 |
| 0.16 | 0.0338 | 0.0143 | 0.0123 |
| 0.18 | 0.0429 | 0.0180 | 0.0147 |
| 0.20 | 0.0526 | 0.0220 | 0.0171 |
| 0.22 | 0.0623 | 0.0265 | 0.0193 |
| 0.24 | 0.0714 | 0.0315 | 0.0214 |

Its rises and masses are found in the same way.

| Along | Rise (meV) | Mass (mₑ) |
| --- | --- | --- |
| [1 −2 0] | 1.90 | 3.2 |
| [1 0 0] | 0.90 | 6.8 |
| [0 0 1] | 0.90 | 6.8 |

### Effective masses

The mass that counts for conduction averages over every valley and band that the carriers occupy. With one time τ between collisions, σ = ne²τ/m, so the calculated σ/τ and n give the tensor 1/m without any knowledge of τ.

For holes at 300 K, BoltzTraP2 returned these densities and conductivities, with σ/τ in 10¹⁶ S/(m s):

| Fermi level into the band (eV) | Holes per cm³ | xx | xy | xz | yy | yz | zz |
| --- | --- | --- | --- | --- | --- | --- | --- |
| −0.290 | 1.24×10¹⁶ | 0.0071 | 0.0000 | 0.0000 | 0.0001 | −0.0001 | 0.0003 |
| −0.270 | 2.68×10¹⁶ | 0.0154 | −0.0001 | 0.0000 | 0.0003 | −0.0001 | 0.0006 |
| −0.250 | 5.81×10¹⁶ | 0.0333 | −0.0002 | 0.0000 | 0.0006 | −0.0003 | 0.0014 |
| −0.230 | 1.26×10¹⁷ | 0.0723 | −0.0005 | −0.0001 | 0.0013 | −0.0006 | 0.0030 |
| −0.210 | 2.73×10¹⁷ | 0.1566 | −0.0010 | −0.0002 | 0.0027 | −0.0012 | 0.0065 |
| −0.190 | 5.92×10¹⁷ | 0.3395 | −0.0021 | −0.0005 | 0.0059 | −0.0026 | 0.0140 |
| −0.170 | 1.28×10¹⁸ | 0.7355 | −0.0047 | −0.0011 | 0.0128 | −0.0056 | 0.0303 |
| −0.150 | 2.78×10¹⁸ | 1.5929 | −0.0101 | −0.0023 | 0.0276 | −0.0122 | 0.0656 |
| −0.130 | 6.01×10¹⁸ | 3.4463 | −0.0218 | −0.0050 | 0.0597 | −0.0263 | 0.1418 |
| −0.110 | 1.30×10¹⁹ | 7.4395 | −0.0468 | −0.0107 | 0.1288 | −0.0565 | 0.3050 |
| −0.090 | 2.79×10¹⁹ | 15.9839 | −0.0997 | −0.0229 | 0.2757 | −0.1206 | 0.6509 |
| −0.070 | 5.96×10¹⁹ | 34.0015 | −0.2086 | −0.0482 | 0.5821 | −0.2527 | 1.3647 |

Between those rows, the 1.0×10¹⁷ holes per cm³ of a net doping of 10¹⁷ have this σ/τ, in the same unit:

```
    0.057337    -0.000363    -0.000083
   -0.000363     0.000995    -0.000438
   -0.000083    -0.000438     0.002365
```

Dividing by ne²/mₑ = 0.2818, also in that unit, gives 1/m in 1/mₑ:

```
    0.20347    -0.00129    -0.00029
   -0.00129     0.00353    -0.00156
   -0.00029    -0.00156     0.00839
```

Its principal masses are 4.9 along [1 0 0], over 30 along [0 −1 2] and over 30 along (0.01, 0.96, 0.28). The conductivity mass of grains side by side is their harmonic mean, 13.9 mₑ. The Fermi level lies 0.236 eV from the edge, inside the gap, where one parabolic band of free electrons would hold 2.72×10¹⁵ per cm³. The density-of-states mass is therefore (1.00×10¹⁷/2.72×10¹⁵)^(2/3) = 11.0 mₑ.

With four different tenths of the k-points left out of the fit, though never the two at the edges, the conductivity mass is 13.93, 13.95, 13.94 and 13.94. Its largest change, 0.020 mₑ, is taken as the error from the sampling.

For electrons at 300 K, BoltzTraP2 returned these densities and conductivities, with σ/τ in 10¹⁶ S/(m s):

| Fermi level into the band (eV) | Electrons per cm³ | xx | xy | xz | yy | yz | zz |
| --- | --- | --- | --- | --- | --- | --- | --- |
| −0.270 | 1.30×10¹⁶ | 0.0034 | −0.0001 | −0.0002 | 0.0058 | −0.0006 | 0.0016 |
| −0.250 | 2.83×10¹⁶ | 0.0073 | −0.0002 | −0.0004 | 0.0125 | −0.0012 | 0.0035 |
| −0.230 | 6.14×10¹⁶ | 0.0159 | −0.0004 | −0.0008 | 0.0271 | −0.0027 | 0.0076 |
| −0.210 | 1.33×10¹⁷ | 0.0344 | −0.0009 | −0.0017 | 0.0588 | −0.0058 | 0.0164 |
| −0.190 | 2.88×10¹⁷ | 0.0746 | −0.0020 | −0.0036 | 0.1275 | −0.0125 | 0.0356 |
| −0.170 | 6.25×10¹⁷ | 0.1616 | −0.0043 | −0.0078 | 0.2763 | −0.0271 | 0.0771 |
| −0.150 | 1.35×10¹⁸ | 0.3500 | −0.0094 | −0.0168 | 0.5985 | −0.0587 | 0.1671 |
| −0.130 | 2.93×10¹⁸ | 0.7576 | −0.0202 | −0.0364 | 1.2951 | −0.1270 | 0.3616 |
| −0.110 | 6.34×10¹⁸ | 1.6369 | −0.0435 | −0.0786 | 2.7965 | −0.2746 | 0.7811 |
| −0.090 | 1.37×10¹⁹ | 3.5241 | −0.0931 | −0.1689 | 6.0116 | −0.5918 | 1.6808 |
| −0.070 | 2.94×10¹⁹ | 7.5284 | −0.1961 | −0.3597 | 12.8025 | −1.2675 | 3.5872 |
| −0.050 | 6.23×10¹⁹ | 15.8287 | −0.4002 | −0.7511 | 26.7407 | −2.6790 | 7.5295 |

Between those rows, the 1.0×10¹⁷ electrons per cm³ of a net doping of 10¹⁷ have this σ/τ, in the same unit:

```
    0.025851    -0.000692    -0.001243
   -0.000692     0.044225    -0.004333
   -0.001243    -0.004333     0.012340
```

Dividing by ne²/mₑ = 0.2818, also in that unit, gives 1/m in 1/mₑ:

```
    0.09174    -0.00246    -0.00441
   -0.00246     0.15694    -0.01538
   -0.00441    -0.01538     0.04379
```

Its principal masses are 6.3 along [−1 2 0], 11 along [1 0 0] and 24 along [0 0 1]. The conductivity mass of grains side by side is their harmonic mean, 10.3 mₑ. The Fermi level lies 0.217 eV from the edge, inside the gap, where one parabolic band of free electrons would hold 5.59×10¹⁵ per cm³. The density-of-states mass is therefore (1.00×10¹⁷/5.59×10¹⁵)^(2/3) = 6.84 mₑ.

With four different tenths of the k-points left out of the fit, though never the two at the edges, the conductivity mass is 10.11, 10.44, 10.27 and 10.28. Its largest change, 0.18 mₑ, is taken as the error from the sampling. BoltzTraP2's four fits and sums, for both carriers, took 35 s on 4 CPUs (AMD EPYC).

Hotter carriers reach further from the edge, where a band is no longer a parabola and other valleys begin:

| Carriers | T (K) | Lightest | Middle | Heaviest | Conductivity mass | Density-of-states mass |
| --- | --- | --- | --- | --- | --- | --- |
| holes | 300 | 4.91 | over 30 | over 30 | 13.9 | 11.0 |
| holes | 600 | 7.97 | over 30 | over 30 | 22.6 | 10.1 |
| holes | 900 | 12.6 | over 30 | over 30 | over 30 | 9.93 |
| electrons | 300 | 6.29 | 10.9 | 24.2 | 10.3 | 6.84 |
| electrons | 600 | 15.8 | 21.4 | over 30 | 22.1 | 7.64 |
| electrons | 900 | 29.9 | over 30 | over 30 | over 30 | 7.96 |

### The undoped crystal

A band holds carriers as N = 2(m kT/2πħ²)^(3/2) levels at its edge would, with m the density-of-states mass above. Heat then excites nᵢ = √(N_c N_v) exp(−E_g/2kT) of each kind. The gap is 7.600 eV, as these bands have it, with no hybrid's correction, which may make nᵢ too high, and is kept at its value for atoms at rest.

| T (K) | N_c (per cm³) | N_v (per cm³) | E_g/2kT | nᵢ (per cm³) | Fermi level above the valence top (eV) |
| --- | --- | --- | --- | --- | --- |
| 300 | 4.49×10²⁰ | 9.21×10²⁰ | 146.99 | 9.36×10⁻⁴⁴ | 3.809 |
| 600 | 1.50×10²¹ | 2.27×10²¹ | 73.49 | 2.22×10⁻¹¹ | 3.811 |
| 900 | 2.93×10²¹ | 4.08×10²¹ | 49.00 | 1.82 | 3.813 |

### Limits

A mass's error bar is its largest change when a tenth of the k-points is left out of the fit. That covers the sampling alone, and not the functional or the model. Spin–orbit coupling is left out of S48, though heavy elements make up much of a band edge in the run that relaxed the cell, so that side's mass is uncertain. The 4f electrons are held in the core, so their levels and moments, which may trap or scatter carriers, are left out. No Boltzmann mobility is given for holes. The holes' conductivity mass is over 3 electron masses, so they would go only about an atomic spacing between collisions, and band transport doesn't describe them. No Boltzmann mobility is given for electrons. The electrons' conductivity mass is over 3 electron masses, so they would go only about an atomic spacing between collisions, and band transport doesn't describe them. Whether the crystal can be doped is a question for its defects.

## Thermoelectric transport in TbPrHf2F14 (S48)

The bands are VASP's, in r²SCAN, with a Hubbard U where the polymorph has one.

The values are those of state S48, which stands for the polymorph. The bands, and any rates of scattering, are those of the calculation of the carriers.

### From the bands alone

The Seebeck coefficient S is the mean entropy that a carrier takes with it, over its charge. It depends on how the time between collisions changes with energy, and not on its size, so with few carriers, all of one kind, the bands nearly settle it. Rigid bands are filled to each doping. Two simple models show how much it hangs on the scattering: one time for all carriers, and a rate in proportion to the density of states, as sound waves give. σ/τ is the conductivity for each second of that one time. A mean S is tr(σS)/tr σ, in which each direction counts by its conductivity, so off-diagonal terms can put it outside the three entries shown. The second model's rate can turn the sign of S, which is that model's doing and no prediction. Where heat excites about as many carriers as the doping gives, electrons and holes cancel in S, which then hangs on the gap and on the ratio of their times.

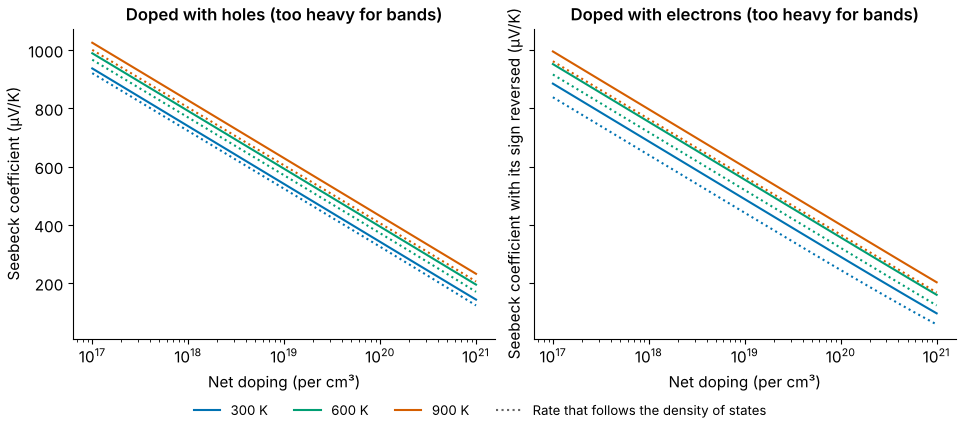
The Seebeck coefficient of TbPrHf2F14 (S48) from its bands alone, for grains side by side. Solid lines give every carrier the same time between collisions, and dotted ones a rate of scattering in proportion to the density of states. Where the carriers are too heavy for bands, the values are only formal.

With holes, which are too heavy for band transport, so that these are formal values, BoltzTraP2's sums give the following, with S in μV/K:

| T (K) | Net doping per cm³ | Fermi level into the band (eV) | S xx | S yy | S zz | Mean S | Mean S in the second model | σ/τ (S/(m s)) |
| --- | --- | --- | --- | --- | --- | --- | --- | --- |
| 300 | 10¹⁷ | −0.236 | +939 | +941 | +880 | +937 | +920 | 2.02×10¹⁴ |
| 300 | 3×10¹⁷ | −0.208 | +845 | +847 | +785 | +842 | +826 | 6.07×10¹⁴ |
| 300 | 10¹⁸ | −0.176 | +741 | +743 | +682 | +739 | +722 | 2.02×10¹⁵ |
| 300 | 3×10¹⁸ | −0.148 | +647 | +649 | +587 | +644 | +627 | 6.07×10¹⁵ |
| 300 | 10¹⁹ | −0.117 | +543 | +546 | +483 | +540 | +524 | 2.02×10¹⁶ |
| 300 | 3×10¹⁹ | −0.088 | +448 | +452 | +389 | +445 | +429 | 6.05×10¹⁶ |
| 300 | 10²⁰ | −0.056 | +344 | +351 | +286 | +342 | +325 | 2.00×10¹⁷ |
| 300 | 3×10²⁰ | −0.025 | +249 | +266 | +193 | +247 | +229 | 5.87×10¹⁷ |
| 300 | 10²¹ | +0.016 | +144 | +199 | +104 | +143 | +123 | 1.80×10¹⁸ |
| 600 | 10¹⁷ | −0.519 | +987 | +1076 | +997 | +989 | +967 | 1.25×10¹⁴ |
| 600 | 3×10¹⁷ | −0.462 | +892 | +982 | +903 | +894 | +872 | 3.74×10¹⁴ |
| 600 | 10¹⁸ | −0.400 | +788 | +879 | +800 | +791 | +768 | 1.25×10¹⁵ |
| 600 | 3×10¹⁸ | −0.343 | +694 | +785 | +705 | +696 | +674 | 3.74×10¹⁵ |
| 600 | 10¹⁹ | −0.280 | +590 | +681 | +602 | +592 | +570 | 1.25×10¹⁶ |
| 600 | 3×10¹⁹ | −0.223 | +495 | +587 | +507 | +498 | +475 | 3.73×10¹⁶ |
| 600 | 10²⁰ | −0.161 | +391 | +484 | +405 | +394 | +371 | 1.23×10¹⁷ |
| 600 | 3×10²⁰ | −0.102 | +296 | +391 | +313 | +299 | +276 | 3.61×10¹⁷ |
| 600 | 10²¹ | −0.033 | +191 | +292 | +220 | +195 | +170 | 1.11×10¹⁸ |
| 900 | 10¹⁷ | −0.823 | +1019 | +1131 | +1066 | +1025 | +1001 | 8.03×10¹³ |
| 900 | 3×10¹⁷ | −0.738 | +925 | +1038 | +974 | +931 | +906 | 2.41×10¹⁴ |
| 900 | 10¹⁸ | −0.645 | +821 | +935 | +871 | +827 | +802 | 8.03×10¹⁴ |
| 900 | 3×10¹⁸ | −0.560 | +726 | +840 | +776 | +732 | +708 | 2.41×10¹⁵ |
| 900 | 10¹⁹ | −0.466 | +623 | +737 | +673 | +629 | +604 | 8.03×10¹⁵ |
| 900 | 3×10¹⁹ | −0.381 | +528 | +642 | +578 | +534 | +509 | 2.40×10¹⁶ |
| 900 | 10²⁰ | −0.287 | +424 | +539 | +475 | +430 | +405 | 7.96×10¹⁶ |
| 900 | 3×10²⁰ | −0.200 | +329 | +444 | +382 | +336 | +310 | 2.35×10¹⁷ |
| 900 | 10²¹ | −0.102 | +225 | +342 | +283 | +232 | +205 | 7.34×10¹⁷ |

With four different tenths of the k-points left out of the fit, the mean S at 300 K and 10¹⁹ holes per cm³ is +540.0, +540.2, +540.3 and +539.7.

With electrons, which are too heavy for band transport, so that these are formal values, BoltzTraP2's sums give the following, with S in μV/K:

| T (K) | Net doping per cm³ | Fermi level into the band (eV) | S xx | S yy | S zz | Mean S | Mean S in the second model | σ/τ (S/(m s)) |
| --- | --- | --- | --- | --- | --- | --- | --- | --- |
| 300 | 10¹⁷ | −0.217 | −899 | −866 | −916 | −885 | −838 | 2.75×10¹⁴ |
| 300 | 3×10¹⁷ | −0.189 | −804 | −772 | −822 | −790 | −743 | 8.24×10¹⁴ |
| 300 | 10¹⁸ | −0.158 | −700 | −668 | −718 | −686 | −640 | 2.75×10¹⁵ |
| 300 | 3×10¹⁸ | −0.129 | −606 | −573 | −624 | −592 | −545 | 8.23×10¹⁵ |
| 300 | 10¹⁹ | −0.098 | −502 | −469 | −520 | −488 | −441 | 2.74×10¹⁶ |
| 300 | 3×10¹⁹ | −0.069 | −407 | −375 | −427 | −393 | −347 | 8.15×10¹⁶ |
| 300 | 10²⁰ | −0.037 | −304 | −270 | −326 | −290 | −245 | 2.64×10¹⁷ |
| 300 | 3×10²⁰ | −0.005 | −210 | −174 | −240 | −197 | −154 | 7.34×10¹⁷ |
| 300 | 10²¹ | +0.036 | −108 | −64 | −154 | −96 | −58 | 1.89×10¹⁸ |
| 600 | 10¹⁷ | −0.497 | −961 | −926 | −993 | −952 | −916 | 1.27×10¹⁴ |
| 600 | 3×10¹⁷ | −0.440 | −866 | −831 | −898 | −857 | −821 | 3.82×10¹⁴ |
| 600 | 10¹⁸ | −0.378 | −763 | −727 | −794 | −753 | −718 | 1.27×10¹⁵ |
| 600 | 3×10¹⁸ | −0.321 | −668 | −633 | −700 | −659 | −623 | 3.82×10¹⁵ |
| 600 | 10¹⁹ | −0.259 | −564 | −529 | −596 | −555 | −519 | 1.27×10¹⁶ |
| 600 | 3×10¹⁹ | −0.202 | −470 | −434 | −501 | −460 | −425 | 3.80×10¹⁶ |
| 600 | 10²⁰ | −0.139 | −366 | −330 | −398 | −357 | −321 | 1.25×10¹⁷ |
| 600 | 3×10²⁰ | −0.080 | −271 | −235 | −304 | −262 | −226 | 3.57×10¹⁷ |
| 600 | 10²¹ | −0.011 | −169 | −129 | −201 | −160 | −123 | 1.02×10¹⁸ |
| 900 | 10¹⁷ | −0.798 | −1005 | −969 | −1025 | −995 | −961 | 7.49×10¹³ |
| 900 | 3×10¹⁷ | −0.712 | −910 | −874 | −930 | −900 | −867 | 2.25×10¹⁴ |
| 900 | 10¹⁸ | −0.619 | −806 | −770 | −826 | −797 | −763 | 7.49×10¹⁴ |
| 900 | 3×10¹⁸ | −0.534 | −712 | −676 | −732 | −702 | −668 | 2.25×10¹⁵ |
| 900 | 10¹⁹ | −0.440 | −608 | −572 | −628 | −598 | −565 | 7.48×10¹⁵ |
| 900 | 3×10¹⁹ | −0.355 | −513 | −477 | −533 | −504 | −470 | 2.24×10¹⁶ |
| 900 | 10²⁰ | −0.261 | −410 | −374 | −430 | −400 | −366 | 7.38×10¹⁶ |
| 900 | 3×10²⁰ | −0.174 | −315 | −279 | −335 | −306 | −271 | 2.15×10¹⁷ |
| 900 | 10²¹ | −0.075 | −213 | −175 | −231 | −203 | −168 | 6.47×10¹⁷ |

With four different tenths of the k-points left out of the fit, the mean S at 300 K and 10¹⁹ electrons per cm³ is −486.1, −487.2, −487.4 and −487.0.

### Limits

The error bar on a Seebeck coefficient from the bands alone is its largest change when a tenth of the k-points is left out of the fit. That covers the sampling alone, and not the functional or the model. Spin–orbit coupling is left out of S48, though heavy elements make up much of a band edge in the run that relaxed the cell, so that side's mass is uncertain. The 4f electrons are held in the core, so their levels and moments, which may trap or scatter carriers, are left out. No power factor is given for holes. The holes' conductivity mass is over 3 electron masses, so they would go only about an atomic spacing between collisions, and band transport doesn't describe them. No power factor is given for electrons. The electrons' conductivity mass is over 3 electron masses, so they would go only about an atomic spacing between collisions, and band transport doesn't describe them. The holes are so heavy that they may hop, and the Seebeck coefficient of a band then doesn't apply. The electrons are so heavy that they may hop, and the Seebeck coefficient of a band then doesn't apply. The bands are taken as rigid, and as they are at 0 K. Whether the crystal can be doped so far, or survives these temperatures, isn't decided here.
